# Simulated properties of Ba5MgZnFeAgBr18, polymorph S32

The nominal charges in Ba5MgZnFeAgBr18 are Ba +2, Mg +2, Zn +2, Fe +2, Ag +2 and Br -1. A structure search gave the polymorphs and their orderings their names. “The learned potential” is the interatomic potential of that search. Our DFT code, like VASP, is a plane-wave DFT code. r²SCAN+EpsX is a hybrid whose share of exact exchange is set by the crystal's calculated ε∞. These logs supplement a report on the compound, whose other calculations supply the inputs that aren't derived here.

S32, an ordered state, as relaxed in r²SCAN+rVV10 with no U, in fractional coordinates:
P1; a 9.773, b 9.810, c 10.017, α 78.5, β 87.6, γ 65.1
Ba 0.284 0.452 0.193
Ba 0.393 0.175 0.697
Ba 0.761 0.451 0.859
Ba 0.588 0.837 0.236
Ba 0.849 0.196 0.368
Mg 0.005 0.584 0.505
Zn 0.147 0.129 0.059
Fe 0.210 0.694 0.715
Ag 0.820 0.971 0.881
Br 0.962 0.854 0.576
Br 0.109 0.764 0.933
Br 0.082 0.132 0.834
Br 0.387 0.158 0.035
Br 0.426 0.477 0.856
Br 0.580 0.521 0.194
Br 0.199 0.933 0.255
Br 0.333 0.856 0.632
Br 0.538 0.120 0.396
Br 0.711 0.221 0.671
Br 0.730 0.610 0.534
Br 0.082 0.490 0.765
Br 0.643 0.820 0.897
Br 0.952 0.715 0.254
Br 0.769 0.140 0.078
Br 0.115 0.298 0.464
Br 0.988 0.379 0.117
Br 0.306 0.541 0.500
Ba has 7 to 10 Br at 3.18–3.77 Å; Mg has 6 Br at 2.55–2.79 Å; Zn has 4 Br at 2.36–2.48 Å; Fe has 6 Br at 2.38–2.78 Å; Ag has 4 Br at 2.69–2.73 Å.
By those neighbours, the Ba polyhedra share corners, edges and faces with one another and form a three-dimensional network; no two Mg share an anion; no two Zn share an anion; no two Fe share an anion; no two Ag share an anion. All the bonds between cations and anions together form a three-dimensional network.

A calculation below may use another cell or other axes, or relax the structure again.

## Magnetism of Ba5MgZnFeAgBr18, polymorph S32

These runs look for the magnetic ground state. They fix a Hubbard U, try several fillings of the open shells, and go on to compare spin orders where there are any to compare.

Starting structure, polymorph S32, as r²SCAN+rVV10 relaxed it
atoms  volume (Å³ an atom)
27     31.581

Our DFT code, linear response in r²SCAN+U, polymorph S32, in a first state, with U in = Ag 4.0 eV, Fe 4.0 eV, cell repeated 1×1×1
Crystal: 27 atoms, lattice volume = 852.699 Å³
Fe (atom 1 and its equivalents): n₀ = 5.9503, χ₀ = -0.3344 eV⁻¹, χ = -0.1398 eV⁻¹, U = 4.159 eV
Ag (atom 21 and its equivalents): n₀ = 9.9694, χ₀ = -0.0056 eV⁻¹, χ = -0.0050 eV⁻¹, U = 21.360 eV

Mean energy of the shell's filled levels (eV), polymorph S32, and the U at which r²SCAN+U meets HSE06: U in + (HSE06 − at U in) / (at U in + 1 − at U in)
element  measured from                       HSE06   at U in  at U in + 1  U (eV)
Ag       the mean of the filled Br p levels  -0.369  -1.603   -2.075       1.39

Our DFT code, linear response in r²SCAN+U, polymorph S32, in the lowest state of the search below, with U in = Ag 1.39 eV, Fe 4.16 eV, cell repeated 1×1×1
Crystal: 27 atoms, lattice volume = 852.699 Å³
Fe (atom 1 and its equivalents): n₀ = 5.9473, χ₀ = -0.3328 eV⁻¹, χ = -0.1394 eV⁻¹, U = 4.159 eV
Ag (atom 21 and its equivalents): n₀ = 9.9613, χ₀ = -0.0090 eV⁻¹, χ = -0.0079 eV⁻¹, U = 15.949 eV

Mean energy of the shell's filled levels (eV), polymorph S32, and the U at which r²SCAN+U meets HSE06: U in + (HSE06 − at U in) / (at U in + 1 − at U in)
element  measured from                       HSE06   at U in  at U in + 1  U (eV)
Ag       the mean of the filled Br p levels  -0.369  -0.387   -0.849       1.35

U by element, polymorph S32. The U used comes from the state before the last search, as the mean over that element's sites, and the last column is how far it moves when recalculated in that search's lowest state
element  U used (eV)  from              change (eV)
Ag       1.39         matched to HSE06  -0.04
Fe       4.16         linear response   0.0

Occupation-matrix control in r²SCAN+U, polymorph S32, Fe with 6 electrons: 9 of 9 starts converged (the shell has 5 high-spin fillings), and the lowest 9 are listed
start                         above lowest (eV an ion)  gap (eV)  moments (μB)
↑ z2 xz yz x2-y2 xy, ↓ xy     0.0000                    1.53      Fe +3.98 Br |m| 0.00 to 0.12 Ag +0.01
↑ z2 xz yz x2-y2 xy, ↓ yz     0.0000                    1.54      Fe +3.98 Br |m| 0.00 to 0.12 Ag +0.01
↑ z2 xz yz x2-y2 xy, ↓ z2     0.0000                    1.54      Fe +3.98 Br |m| 0.00 to 0.12 Ag +0.01
↑ z2 xz yz x2-y2 xy, ↓ x2-y2  0.0000                    1.54      Fe +3.98 Br |m| 0.00 to 0.12 Ag +0.01
↑ z2 xz yz x2-y2 xy, ↓ xz     0.4837                    0.06      Fe +3.46 Br |m| 0.00 to 0.12 Ag -0.08
↑ xz yz xy, ↓ xz yz xy        1.7045                    0.11      Fe +0.19 Br |m| 0.00 to 0.14 Ag +0.06
↑ z2 xz xy, ↓ z2 xz xy        1.7132                    0.14      Fe +0.21 Br |m| 0.00 to 0.14 Ag +0.06
↑ z2 xz yz xy, ↓ xz xy        1.9300                    0.25      Fe +1.83 Br |m| 0.00 to 0.15 Ag -0.05
↑ z2 xz yz xy, ↓ xz yz        1.9805                    0.41      Fe +1.79 Br |m| 0.00 to 0.13 Ag -0.01

Occupation-matrix control in r²SCAN+U, polymorph S32, Ag with 10 electrons: 1 of 1 starts converged (the shell has 1 high-spin filling), and the lowest 1 are listed
start                                     above lowest (eV an ion)  gap (eV)  moments (μB)
↑ z2 xz yz x2-y2 xy, ↓ z2 xz yz x2-y2 xy  0.0000                    1.54      Fe +3.98 Br |m| 0.00 to 0.12 Ag +0.01

U-ramping in r²SCAN+U, polymorph S32
share of U  E (eV)        gap (eV)
0           -97484.73022  1.038
0.1         -97484.55612  1.132
0.2         -97484.3852   1.226
0.4         -97484.05307  1.416
0.6         -97483.73398  1.56
0.8         -97483.4277   1.551
1           -97483.13353  1.537

The routes to the ground state at that U, polymorph S32. Each is named for its start, which the run is free to leave. The fillings tried have the nominal charge's count of electrons, or one within an electron of it. Where none of them beat the state that the search began with, an element's lowest filling is that state's
route                          E (eV)        gap (eV)  moments (μB)
lowest of all                  -97483.13353  1.537     Fe +3.98 Br |m| 0.00 to 0.12 Ag +0.01
each element's lowest filling  -97483.13353  1.537     Fe +3.98 Br |m| 0.00 to 0.12 Ag +0.01
Our code's search              -97483.13353  1.537     Fe +3.98 Br |m| 0.00 to 0.12 Ag +0.01
U-ramping                      -97483.13353  1.537     Fe +3.98 Br |m| 0.00 to 0.12 Ag +0.01

The state that goes on, after relaxation of the cell and atoms in r²SCAN+U+D4, polymorph S32
state      atoms  volume (Å³ an atom)  space group  E (eV)        gap (eV)  moments (μB)
filling 1  27     32.034               P1           -97485.66087  1.469     Fe +4.01 Br |m| 0.00 to 0.12 Ag +0.01

The primitive cell to which the supercells and wavevectors below refer, and its spins, polymorph S32
a =   9.8380  -0.0172  -0.0144  (Å; length 9.838)
b =   4.1353   8.9207   0.0125  (Å; length 9.833)
c =   0.3910   2.0233   9.8511  (Å; length 10.064)
element  fractional position   moment (μB)
Fe       0.2111 0.6877 0.7146  +4.01

Collinear spin orders in r²SCAN+U, polymorph S32: the lowest 14 of 20, each against parallel spins in its own supercell (rows of the matrix on the primitive cell)
supercell    spins  above parallel (meV a primitive cell)  gap (eV)
101/011/002  ud     -0.267                                 1.50
110/020/001  ud     -0.246                                 1.50
101/012/003  uud    -0.199                                 1.49
102/011/003  uud    -0.195                                 1.49
101/011/003  uud    -0.188                                 1.48
102/012/003  uud    -0.184                                 1.49
101/010/002  ud     -0.182                                 1.50
110/030/001  uud    -0.178                                 1.49
100/011/002  ud     -0.176                                 1.50
120/030/001  uud    -0.169                                 1.49
200/010/001  ud     -0.156                                 1.49
100/020/001  ud     -0.140                                 1.50
101/010/003  uud    -0.127                                 1.49
102/010/003  uud    -0.123                                 1.49

The order that is called the lowest from here on, polymorph S32
ud in 101/011/002

Heisenberg fit, E = −Σ J s·s′ over pairs of unit spins within 15.73 Å, polymorph S32: 20 orders, rms energy 0.163 meV, rms miss of an order that is left out 0.007 meV
pair   distance (Å)  pairs a cell  J (meV)  error (meV)
Fe–Fe  9.83–9.84     2             -0.059   0.001
Fe–Fe  10.06–10.06   1             -0.015   0.002
Fe–Fe  10.60–10.60   1             -0.011   0.002
Fe–Fe  12.59–12.59   1             -0.001   0.002
Fe–Fe  13.47–13.47   1             -0.001   0.002
Fe–Fe  13.81–13.81   1             -0.004   0.002
Fe–Fe  14.33–14.33   1             -0.001   0.002
Fe–Fe  15.41–15.41   1             0.000    0.002
Fe–Fe  15.68–15.68   1             0.000    0.002

Our DFT code, HSE06, polymorph S32, the lowest order, run in supercell 101/011/002
Crystal: 54 atoms, lattice volume = 1729.851 Å³
Magnetization: 0.0000 μB (233.0000 up, 233.0000 down)
Absolute magnetization: 10.1723 μB (∫|ρ↑−ρ↓|, with the PAW one-centre terms)
E sigma→0 (E₀):  -194529.790477 eV

Our DFT code, HSE06, polymorph S32, a rival (uu in 101/011/002), run in supercell 101/011/002
Crystal: 54 atoms, lattice volume = 1729.851 Å³
Magnetization: 10.0000 μB (238.0000 up, 228.0000 down)
Absolute magnetization: 10.2092 μB (∫|ρ↑−ρ↓|, with the PAW one-centre terms)
E sigma→0 (E₀):  -194529.789932 eV

That rival above the lowest order, polymorph S32. It is the closest among the orders that fit one supercell with the lowest, kept their moments before the hybrid and differ from it in the fitted pairs' alignments. The hybrid's difference is rounded to a hundredth of a meV
functional  meV a primitive cell
r²SCAN+U    0.267
HSE06       0.270
other orders that lie below that rival in r²SCAN+U and weren't run in HSE06: 19, the nearest within 0.021 meV of the lowest

Classical Monte Carlo on the fitted couplings, without anisotropy, polymorph S32. The order parameter m is the root of the spins' share in their strongest wavevector, and the other columns are the largest cell's. χ is from the net moment's mean square with nothing subtracted, so in a cell with a net moment it grows with the cell
T (K)  m, 512 spins  m, 1440 spins  m, 3584 spins  C (k_B a spin)  χ (μB/T a spin)  net moment / saturation  wavevector
0.171  0.887         0.884          0.881          1.08            1.15             0.003                    0.5 0.5 0.5
0.227  0.845         0.844          0.839          1.00            1.24             0.004                    0.5 0.5 0.5
0.301  0.783         0.779          0.770          1.13            1.24             0.005                    0.5 0.5 0.5
0.4    0.679         0.674          0.671          1.52            1.49             0.006                    0.5 0.5 0.5
0.53   0.462         0.436          0.415          2.12            1.69             0.008                    0.5 0.5 0.5
0.704  0.193         0.132          0.093          0.74            1.74             0.009                    0.5 0.5 0.429
0.934  0.152         0.102          0.069          0.32            1.5              0.010                    0.5 0.438 0.5
1.24   0.137         0.088          0.060          0.21            1.43             0.011                    0.438 0.438 0.5

Peaks in that Monte Carlo, polymorph S32
spins  peak of m's variance (K)  maximum of smoothed C (K)  its height (k_B a spin)
512    0.55                      0.494                      1.71
1440   0.56                      0.53                       1.82
3584   0.55                      0.53                       1.98
peak of m's variance for 8 sets of couplings drawn from the fit's errors, each cooled through half as many temperatures, 512 spins (K): 0.52, 0.5, 0.6, 0.57, 0.51, 0.59, 0.59, 0.28
their standard deviation (K): 0.1
m at the lowest temperature (0.0236 K), from the smallest cell to the largest: 0.985, 0.985, 0.985
the largest cell's strongest wavevector at the 45 temperatures below the peak: 0.5 0.5 0.5 at 45
its highest m there: 0.985

The lowest order after its own relaxation in r²SCAN+U+D4, polymorph S32. A supercell has its own k-mesh, so this energy doesn't compare with the primitive cell's
state         atoms  volume (Å³ an atom)  space group  E (eV)         gap (eV)  moments (μB)
lowest order  54     32.034               P1           -194971.31052  1.496     Fe +4.01,-4.01 Br |m| 0.00 to 0.12 Ag -0.01,+0.01



Our DFT code, the lowest of the runs with spin–orbit coupling, polymorph S32. Fully relativistic potentials give this energy a zero of its own.
r²SCAN+U gives a shell that isn't half full too little orbital moment, in an f shell by several times, so its orbital and total moments here are unreliable
Magnetization: |M| = 0.0000 μB,  M = (-0.0000, -0.0000, +0.0000) μB
E sigma→0 (E₀):  -194686.147338 eV
--- Hubbard shell moments (per corrected site; Tr N in electrons; μ in μ_B) ---
  shell 0 (Fe): Tr N=5.9420  μ_S=(-2.6455, +2.3559, -1.9273)  μ_L=(-0.0529, +0.0473, -0.0390)  μ=(-2.6984, +2.4032, -1.9663)
  shell 1 (Ag): Tr N=9.9632  μ_S=(+0.0031, -0.0027, +0.0021)  μ_L=(+0.0005, -0.0004, -0.0006)  μ=(+0.0036, -0.0031, +0.0015)
  shell 2 (Fe): Tr N=5.9420  μ_S=(+2.6455, -2.3559, +1.9273)  μ_L=(+0.0529, -0.0473, +0.0390)  μ=(+2.6984, -2.4032, +1.9663)
  shell 3 (Ag): Tr N=9.9632  μ_S=(-0.0031, +0.0027, -0.0021)  μ_L=(-0.0005, +0.0004, +0.0006)  μ=(-0.0036, +0.0031, -0.0015)

Our DFT code, high-frequency dielectric tensor by linear response in HSE06, polymorph S32, and the hybrid's share of exact exchange
  3.529    0.022   -0.010
  0.022    3.537   -0.019
 -0.010   -0.019    3.569
3 / trace = 3 / 10.635 = 0.282
Our DFT code warned that the k-mesh looks too coarse for this response.

On the structure relaxed in r2SCAN+EpsX+D4, polymorph S32 (54 atoms, P1, 31.67 Å³ an atom). The gaps are between the points of a coarse k-mesh, and so are upper limits
method and order                E (eV)         gap (eV)  net moment (μB)  moments (μB)
r2SCAN+EpsX+D4, lowest order    -194951.326    3.83      0.0              Fe +4.11,-4.11 Br |m| 0.00 to 0.13 Ag -0.00,+0.00
r2SCAN+EpsX+D4, parallel spins  -194951.32547  3.802     10.0             Fe +4.11,+4.11 Br |m| 0.00 to 0.13 Ag +0.00,+0.00
HSE06+D4, lowest order          -194542.78527  2.348     0.0              Fe +4.00,-4.00 Br |m| 0.00 to 0.14 Ag -0.01,+0.01

The lowest order's own cell after that relaxation, and its moments over 0.3 μB, polymorph S32
a =  -5.6842   8.9140   0.0165  (Å; length 10.572)
b =  -3.7216  -6.8836   9.8077  (Å; length 12.547)
c =  10.1834   1.9816   9.7976  (Å; length 14.270)
element  fractional position   moment (μB)
Fe       0.5957 0.9068 0.8077  +4.11
Fe       0.0957 0.4068 0.3078  -4.11

### Limits

An order is the lowest only among the collinear ones that were tried, and on the one state of the open shells that they started from. Any temperature is for classical spins with fitted couplings. For an open f shell that isn't half filled, those leave out the shell's large anisotropy, and the temperature is no prediction.

## Charges and bonding of Ba5MgZnFeAgBr18 in polymorph S32

It is one ordered structure, in space group P1.

Bader's analysis divides space at the surfaces across which the electron density has no gradient, so that each nucleus has a basin. The basins were found in the density of all electrons, rebuilt from the projector-augmented waves, with the weights of Yu and Trinkle in critic2. The smooth valence density was then added up in them, since a grid can't resolve the cusps at the nuclei.

The cell has 27 atoms, and these vectors in Å, which fix the axes x, y and z and all fractional coordinates: a₁ = (9.7731, 0.0016, 0.0049); a₂ = (4.1250, 8.9010, 0.0101); a₃ = (0.4115, 2.0063, 9.8049). The density is that of r²SCAN+rVV10 in VASP at 600 eV, on a 3×3×3 mesh of k-points, and is tabulated on a grid of 180×180×180 points. A Hubbard U − J of 2.4 eV on the d shell of Fe is added, as calculated in VASP for this composition, chosen within the range tried to match HSE06's moment, and the structure is kept as it was relaxed, without a U and with the relaxation's own spins. The spins are parallel, as in the relaxation, which need not be the lowest order.

```
       N       E                     dE             d eps       ncg     rms          rms(c)
DAV:   1     0.304102611444E+04    0.30410E+04   -0.94120E+04 10140   0.176E+03
DAV:   2     0.258907949125E+03   -0.27821E+04   -0.26868E+04 12600   0.662E+02
DAV:   3    -0.434952160589E+03   -0.69386E+03   -0.66739E+03 15855   0.319E+02
DAV:   4    -0.522973090372E+03   -0.88021E+02   -0.84034E+02 16710   0.146E+02
DAV:   5    -0.530868027670E+03   -0.78949E+01   -0.75352E+01 16365   0.406E+01
DAV:   6    -0.531777782525E+03   -0.90975E+00   -0.87977E+00 16140   0.104E+01    0.219E+01
DAV:   7    -0.468571178561E+03    0.63207E+02   -0.49246E+01 15015   0.854E+01    0.116E+01
DAV:   8    -0.466748139747E+03    0.18230E+01   -0.10217E+01 16470   0.533E+01    0.840E+00
DAV:   9    -0.466523601552E+03    0.22454E+00   -0.19313E+00 15480   0.621E+00    0.748E+00
DAV:  10    -0.466300487517E+03    0.22311E+00   -0.18505E+00 14310   0.141E+01    0.343E+00
DAV:  11    -0.466412881855E+03   -0.11239E+00   -0.58541E-01 16185   0.813E+00    0.191E+00
DAV:  12    -0.466400794045E+03    0.12088E-01   -0.73441E-02 15135   0.319E+00    0.133E+00
DAV:  13    -0.466404970016E+03   -0.41760E-02   -0.32445E-02 14625   0.105E+00    0.573E-01
DAV:  14    -0.466408841605E+03   -0.38716E-02   -0.93780E-03 15240   0.141E+00    0.265E-01
DAV:  15    -0.466409786978E+03   -0.94537E-03   -0.46592E-03 15135   0.652E-01    0.128E-01
DAV:  16    -0.466409642609E+03    0.14437E-03   -0.81778E-04 15660   0.275E-01    0.564E-02
DAV:  17    -0.466409660031E+03   -0.17422E-04   -0.12741E-04 14220   0.563E-02    0.445E-02
DAV:  18    -0.466409669450E+03   -0.94192E-05   -0.57261E-05 11790   0.736E-02    0.174E-02
DAV:  19    -0.466409673234E+03   -0.37840E-05   -0.20294E-05  8790   0.476E-02
   1 F= -.46640967E+03 E0= -.46640967E+03  d E =-.228871E-22  mag=     5.0000
```

This is critic2's table, with the atoms in order of atomic number. Volumes are in bohr³, each of 0.14818 Å³. The last column has the valence electrons in each basin, and the columns cp, ncp and mult, which label the sites, aren't used. Nor are Pop and Lap, the sums of the whole density and its Laplacian, which the cusps spoil.

```
* Integrated atomic properties
# Integrable properties 1 to 4
# Id   cp   ncp   Name  Z   mult     Volume            Pop             Lap          electrons
  1    1    1      Mg   12  --   4.02193002E+01  1.07387560E+01  7.58466830E-01  3.38212133E-01
  2    2    2      Fe   26  --   7.07739598E+01  2.54976754E+01 -1.00762092E+00  1.45031111E+01
  3    3    3      Zn   30  --   8.95219022E+01  2.80858030E+01  4.56320080E-01  1.10078721E+01
  4    4    4      Br   35  --   2.40375821E+02  3.52125156E+01 -2.19253826E+00  7.68770422E+00
  5    5    5      Br   35  --   2.29756292E+02  3.49968826E+01 -4.29209971E-01  7.54037646E+00
  6    6    6      Br   35  --   2.26791769E+02  3.68598856E+01 -7.10767379E-01  7.60665413E+00
  7    7    7      Br   35  --   2.22718827E+02  3.44058362E+01 -1.57941472E+00  7.68603818E+00
  8    8    8      Br   35  --   2.25255662E+02  3.51708272E+01 -3.69893982E+00  7.64711018E+00
  9    9    9      Br   35  --   2.78422318E+02  3.50327622E+01  1.75837168E+00  7.78669989E+00
  10   10   10     Br   35  --   2.70989842E+02  4.05756362E+01 -9.34777696E-01  7.62384347E+00
  11   11   11     Br   35  --   2.64613740E+02  4.02038359E+01  5.14318172E+00  7.56796240E+00
  12   12   12     Br   35  --   2.74740496E+02  3.48928597E+01 -2.70324235E+00  7.78808124E+00
  13   13   13     Br   35  --   2.41187031E+02  3.81733190E+01 -1.71965157E-01  7.70512062E+00
  14   14   14     Br   35  --   2.80146098E+02  3.54982288E+01  2.60439197E+00  7.80739709E+00
  15   15   15     Br   35  --   2.14559038E+02  3.61772346E+01  5.82617810E+00  7.73585928E+00
  16   16   16     Br   35  --   2.84449654E+02  3.43383242E+01  6.02976075E-01  7.70751863E+00
  17   17   17     Br   35  --   2.49747896E+02  3.45966929E+01 -1.90622770E-01  7.79187761E+00
  18   18   18     Br   35  --   2.38532909E+02  3.48600836E+01  2.59888812E-02  7.70813992E+00
  19   19   19     Br   35  --   2.51554971E+02  3.44405687E+01 -8.46955135E-01  7.80675156E+00
  20   20   20     Br   35  --   2.26167633E+02  4.11030386E+01  5.24670928E-01  7.67018267E+00
  21   21   21     Br   35  --   2.41426212E+02  3.51090747E+01 -9.30781275E-01  7.74018814E+00
  22   22   22     Ag   47  --   1.47046005E+02  4.49123896E+01 -2.00210051E-01  1.85073356E+01
  23   23   23     Ba   56  --   1.88401432E+02  5.29557700E+01 -9.17419036E-01  8.40487197E+00
  24   24   24     Ba   56  --   1.86481861E+02  5.26760592E+01 -4.80471302E+00  8.40557025E+00
  25   25   25     Ba   56  --   1.82909929E+02  5.40013116E+01 -3.19982357E-01  8.42100072E+00
  26   26   26     Ba   56  --   1.95167958E+02  5.26453359E+01  1.94330973E+00  8.40087453E+00
  27   27   27     Ba   56  --   1.92345003E+02  5.39248721E+01  1.99530392E+00  8.40364602E+00
------------------------------------------------------------------------------------------------
  Sum                            5.75430356E+03  1.02708558E+03 -4.29478675E-12  2.25000000E+02
```

critic2 took 14.4 s, reading the grids included, with 16 threads (Intel(R) Xeon(R) Processor).

The basins hold 225.000 of the cell's 225 valence electrons, and fill 852.70 of its 852.70 Å³. An atom's charge is the valence count that the calculation gives it, less the electrons N in its basin. Its radius is that of a sphere of the basin's volume.

The moments are sums of VASP's spin density in soft-edged spheres round the atoms, as large as can be without overlapping (radii Fe 1.08 Å, Br 1.07 Å). They miss the spin between the spheres, so they can lie below VASP's projected moments.

| Site | Atoms | Fractional position | Valence | N | Charge (e) | Volume (Å³) | Radius (Å) | Moment in a sphere (μB) |
| --- | --- | --- | --- | --- | --- | --- | --- | --- |
| Ba1 | 1 | 0.284 0.452 0.193 | 10 | 8.405 | +1.595 | 27.92 | 1.88 | 0.00 |
| Ba2 | 1 | 0.393 0.175 0.697 | 10 | 8.406 | +1.594 | 27.63 | 1.88 | 0.00 |
| Ba3 | 1 | 0.761 0.451 0.859 | 10 | 8.421 | +1.579 | 27.10 | 1.86 | 0.00 |
| Ba4 | 1 | 0.588 0.837 0.236 | 10 | 8.401 | +1.599 | 28.92 | 1.90 | 0.00 |
| Ba5 | 1 | 0.849 0.196 0.368 | 10 | 8.404 | +1.596 | 28.50 | 1.89 | 0.00 |
| Mg | 1 | 0.005 0.584 0.505 | 2 | 0.338 | +1.662 | 5.96 | 1.12 | 0.00 |
| Zn | 1 | 0.147 0.129 0.059 | 12 | 11.008 | +0.992 | 13.27 | 1.47 | 0.00 |
| Fe | 1 | 0.210 0.694 0.716 | 16 | 14.503 | +1.497 | 10.49 | 1.36 | +4.00 |
| Ag | 1 | 0.820 0.971 0.881 | 19 | 18.507 | +0.493 | 21.79 | 1.73 | +0.01 |
| Br1 | 1 | 0.962 0.854 0.576 | 7 | 7.688 | -0.688 | 35.62 | 2.04 | +0.07 |
| Br2 | 1 | 0.109 0.764 0.933 | 7 | 7.540 | -0.540 | 34.05 | 2.01 | +0.11 |
| Br3 | 1 | 0.082 0.132 0.834 | 7 | 7.607 | -0.607 | 33.61 | 2.00 | +0.01 |
| Br4 | 1 | 0.387 0.158 0.035 | 7 | 7.686 | -0.686 | 33.00 | 1.99 | 0.00 |
| Br5 | 1 | 0.426 0.477 0.856 | 7 | 7.647 | -0.647 | 33.38 | 2.00 | +0.08 |
| Br6 | 1 | 0.580 0.521 0.194 | 7 | 7.787 | -0.787 | 41.26 | 2.14 | 0.00 |
| Br7 | 1 | 0.199 0.933 0.255 | 7 | 7.624 | -0.624 | 40.16 | 2.12 | 0.00 |
| Br8 | 1 | 0.333 0.856 0.632 | 7 | 7.568 | -0.568 | 39.21 | 2.11 | +0.14 |
| Br9 | 1 | 0.538 0.120 0.396 | 7 | 7.788 | -0.788 | 40.71 | 2.13 | 0.00 |
| Br10 | 1 | 0.711 0.221 0.671 | 7 | 7.705 | -0.705 | 35.74 | 2.04 | 0.00 |
| Br11 | 1 | 0.730 0.610 0.534 | 7 | 7.807 | -0.807 | 41.51 | 2.15 | 0.00 |
| Br12 | 1 | 0.082 0.490 0.765 | 7 | 7.736 | -0.736 | 31.79 | 1.97 | +0.05 |
| Br13 | 1 | 0.643 0.820 0.897 | 7 | 7.707 | -0.707 | 42.15 | 2.16 | 0.00 |
| Br14 | 1 | 0.952 0.715 0.254 | 7 | 7.792 | -0.792 | 37.01 | 2.07 | +0.01 |
| Br15 | 1 | 0.769 0.140 0.078 | 7 | 7.708 | -0.708 | 35.35 | 2.04 | 0.00 |
| Br16 | 1 | 0.115 0.298 0.464 | 7 | 7.807 | -0.807 | 37.28 | 2.07 | 0.00 |
| Br17 | 1 | 0.988 0.379 0.117 | 7 | 7.670 | -0.670 | 33.51 | 2.00 | 0.00 |
| Br18 | 1 | 0.306 0.541 0.500 | 7 | 7.740 | -0.740 | 35.78 | 2.04 | +0.05 |

For an error bar the charges were found again in r²SCAN+U with lighter settings: 500 eV, a 1×1×1 mesh, a grid of 144×144×144 points and no rVV10.

```
* Integrated atomic properties
# Integrable properties 1 to 4
# Id   cp   ncp   Name  Z   mult     Volume            Pop             Lap          electrons
  1    1    1      Mg   12  --   4.03395700E+01  1.04046468E+01  1.69057849E+01  3.37938194E-01
  2    2    2      Fe   26  --   7.05492056E+01  2.67504463E+01  1.71077167E+00  1.44974528E+01
  3    3    3      Zn   30  --   8.96320463E+01  2.77250554E+01 -2.12407054E+00  1.10106263E+01
  4    4    4      Br   35  --   2.40519067E+02  3.47366913E+01 -4.41140538E+00  7.69245236E+00
  5    5    5      Br   35  --   2.29677904E+02  3.42308874E+01 -3.65017675E+00  7.54172287E+00
  6    6    6      Br   35  --   2.26842912E+02  4.43410723E+01 -1.89172353E-01  7.60660003E+00
  7    7    7      Br   35  --   2.22695076E+02  3.46029105E+01  4.94284201E+00  7.68545271E+00
  8    8    8      Br   35  --   2.25489403E+02  3.50955564E+01 -5.09242041E+00  7.65415327E+00
  9    9    9      Br   35  --   2.78521179E+02  3.50376629E+01  1.14944005E+01  7.79189554E+00
  10   10   10     Br   35  --   2.70973599E+02  3.52132414E+01 -4.90616819E+00  7.62389763E+00
  11   11   11     Br   35  --   2.64669147E+02  3.81672249E+01 -1.17191779E+01  7.57003619E+00
  12   12   12     Br   35  --   2.74802011E+02  3.50589479E+01 -2.61945072E+00  7.79322314E+00
  13   13   13     Br   35  --   2.41330033E+02  3.43829218E+01  2.94715935E+00  7.71456153E+00
  14   14   14     Br   35  --   2.80237447E+02  3.78935930E+01  2.42777906E+00  7.80919791E+00
  15   15   15     Br   35  --   2.14611668E+02  3.43283762E+01  1.45543250E+01  7.73961195E+00
  16   16   16     Br   35  --   2.84402149E+02  3.46644089E+01  1.73412937E+01  7.70899616E+00
  17   17   17     Br   35  --   2.49694492E+02  3.46756270E+01 -9.44920932E-01  7.79245139E+00
  18   18   18     Br   35  --   2.38662744E+02  3.53905434E+01  1.47476545E+00  7.71265744E+00
  19   19   19     Br   35  --   2.51547531E+02  3.45504324E+01  2.68572146E-01  7.80818544E+00
  20   20   20     Br   35  --   2.26165616E+02  3.45107263E+01  1.31897187E+01  7.67339034E+00
  21   21   21     Br   35  --   2.41651928E+02  5.57764542E+01 -2.22854185E+01  7.74441165E+00
  22   22   22     Ag   47  --   1.46826052E+02  5.70561224E+01 -2.44183244E+01  1.85011149E+01
  23   23   23     Ba   56  --   1.88245138E+02  6.76264471E+01 -1.28261181E+01  8.39573298E+00
  24   24   24     Ba   56  --   1.86306200E+02  5.22477040E+01  1.79139153E+00  8.39584415E+00
  25   25   25     Ba   56  --   1.82696097E+02  5.24820662E+01  2.65702526E+00  8.40992055E+00
  26   26   26     Ba   56  --   1.95041809E+02  5.30050194E+01  9.16654457E-01  8.39338145E+00
  27   27   27     Ba   56  --   1.92173536E+02  5.35692131E+01  2.56434046E+00  8.39509249E+00
------------------------------------------------------------------------------------------------
  Sum                            5.75430356E+03  1.06352400E+03 -1.76689774E-11  2.25000001E+02
```

critic2 took 6.8 s, reading the grids included, with 16 threads (Intel(R) Xeon(R) Processor).

Then they were found with those settings in the hybrid HSE06, with no U.

```
       N       E                     dE             d eps       ncg     rms          rms(c)
DAV:   1    -0.120441122423E+03   -0.12044E+03   -0.51140E+00   780   0.148E+01    0.278E+00
DAV:   2    -0.120495223865E+03   -0.54101E-01   -0.43893E-01   960   0.306E+00    0.221E+00
DAV:   3    -0.120491154293E+03    0.40696E-02   -0.14306E-02  1140   0.106E+00    0.167E+00
DAV:   4    -0.120488774194E+03    0.23801E-02   -0.72149E-03  1200   0.544E-01    0.124E+00
DAV:   5    -0.120488626534E+03    0.14766E-03   -0.29951E-03  1140   0.230E-01    0.935E-01
DAV:   6    -0.120488817514E+03   -0.19098E-03   -0.49216E-04   720   0.130E-01    0.702E-01
DAV:   7    -0.120488985925E+03   -0.16841E-03   -0.30870E-04   720   0.145E-01    0.526E-01
DAV:   8    -0.120489156605E+03   -0.17068E-03   -0.47776E-04   900   0.891E-02    0.394E-01
DAV:   9    -0.120489275011E+03   -0.11841E-03   -0.11167E-04   720   0.815E-02    0.295E-01
DAV:  10    -0.120489360454E+03   -0.85444E-04   -0.91929E-05   720   0.497E-02    0.222E-01
DAV:  11    -0.120489420030E+03   -0.59576E-04   -0.53806E-05   720   0.551E-02    0.166E-01
DAV:  12    -0.120489462170E+03   -0.42140E-04   -0.38844E-05   720   0.403E-02    0.125E-01
DAV:  13    -0.120489492378E+03   -0.30208E-04   -0.28055E-05   720   0.401E-02    0.938E-02
DAV:  14    -0.120489514257E+03   -0.21880E-04   -0.22105E-05   720   0.318E-02
   1 F= -.12048951E+03 E0= -.12048951E+03  d E =-.593347E-15  mag=     5.0000
```

```
* Integrated atomic properties
# Integrable properties 1 to 4
# Id   cp   ncp   Name  Z   mult     Volume            Pop             Lap          electrons
  1    1    1      Mg   12  --   4.06356911E+01  1.04182623E+01  1.83170448E+01  3.50753600E-01
  2    2    2      Fe   26  --   7.13493862E+01  2.67639089E+01  1.92609868E+00  1.45112469E+01
  3    3    3      Zn   30  --   8.86167154E+01  2.77130189E+01 -1.40837965E+00  1.09987633E+01
  4    4    4      Br   35  --   2.40494703E+02  3.47325351E+01 -3.82108964E+00  7.68827591E+00
  5    5    5      Br   35  --   2.29712829E+02  3.42273705E+01 -3.57403635E+00  7.53778581E+00
  6    6    6      Br   35  --   2.27384107E+02  4.43475956E+01 -3.60412430E-01  7.61286617E+00
  7    7    7      Br   35  --   2.22995295E+02  3.46052907E+01  4.74359436E+00  7.68736938E+00
  8    8    8      Br   35  --   2.25365411E+02  3.50929172E+01 -5.11544500E+00  7.65139169E+00
  9    9    9      Br   35  --   2.78738685E+02  3.50394548E+01  1.09494450E+01  7.79388144E+00
  10   10   10     Br   35  --   2.71545316E+02  3.52186821E+01 -5.30274705E+00  7.62902723E+00
  11   11   11     Br   35  --   2.64319339E+02  3.81592802E+01 -1.04573517E+01  7.56254249E+00
  12   12   12     Br   35  --   2.75155100E+02  3.50614925E+01 -2.56683610E+00  7.79625022E+00
  13   13   13     Br   35  --   2.41559174E+02  3.43837308E+01  2.59964950E+00  7.71555107E+00
  14   14   14     Br   35  --   2.80448963E+02  3.78928848E+01  2.08566367E+00  7.80919605E+00
  15   15   15     Br   35  --   2.14602109E+02  3.43256303E+01  1.40191905E+01  7.73660419E+00
  16   16   16     Br   35  --   2.84990493E+02  3.46665204E+01  1.73178232E+01  7.71091176E+00
  17   17   17     Br   35  --   2.49867098E+02  3.46749179E+01 -8.74154184E-01  7.79198431E+00
  18   18   18     Br   35  --   2.39105683E+02  3.53940370E+01  7.62605230E-01  7.71623511E+00
  19   19   19     Br   35  --   2.51741356E+02  3.45500391E+01  1.18814571E+00  7.80815587E+00
  20   20   20     Br   35  --   2.26545752E+02  3.45139143E+01  1.26226194E+01  7.67635794E+00
  21   21   21     Br   35  --   2.41702597E+02  5.57744321E+01 -2.48857353E+01  7.74252975E+00
  22   22   22     Ag   47  --   1.46190071E+02  5.70612344E+01 -2.39190120E+01  1.85062085E+01
  23   23   23     Ba   56  --   1.87581534E+02  6.76213028E+01 -1.18288950E+01  8.39046238E+00
  24   24   24     Ba   56  --   1.85640589E+02  5.22420445E+01  1.68726550E+00  8.39025212E+00
  25   25   25     Ba   56  --   1.82048612E+02  5.24773142E+01  2.62601975E+00  8.40517079E+00
  26   26   26     Ba   56  --   1.94416141E+02  5.30013258E+01  9.82256704E-01  8.38958549E+00
  27   27   27     Ba   56  --   1.91550811E+02  5.35648617E+01  2.28667248E+00  8.39064198E+00
------------------------------------------------------------------------------------------------
  Sum                            5.75430356E+03  1.06352400E+03 -2.11741735E-11  2.25000001E+02
```

The error bar is the root of the sum of the squares of the two changes in each element's mean. It covers the settings and the choice between these two functionals, and not the choice of how to divide space.

| Element | First run (e) | Lighter settings (e) | HSE06 (e) | ± |
| --- | --- | --- | --- | --- |
| Ba | +1.593 | +1.602 | +1.607 | 0.010 |
| Mg | +1.662 | +1.662 | +1.649 | 0.013 |
| Zn | +0.992 | +0.989 | +1.001 | 0.012 |
| Fe | +1.497 | +1.502 | +1.489 | 0.015 |
| Ag | +0.493 | +0.499 | +0.494 | 0.008 |
| Br | -0.700 | -0.704 | -0.704 | 0.003 |

Hirshfeld's rule divides space otherwise. It shares the density at each point among the atoms in proportion to their free, neutral densities, and usually gives smaller charges. Here it was applied to the smooth valence density of the first run.

```
* Integrated atomic properties
# Integrable properties 1 to 4
# Id   cp   ncp   Name  Z   mult     Volume            Pop             Lap          electrons
  1    1    1      Mg   12  --   1.34539595E+02  1.21486034E+01  2.22815770E+00  1.75756008E+00
  2    2    2      Fe   26  --   1.37805506E+02  2.66687767E+01  1.55506735E+00  1.56282732E+01
  3    3    3      Zn   30  --   1.32631128E+02  2.87636703E+01  3.88593275E-01  1.16709183E+01
  4    4    4      Br   35  --   1.89729254E+02  3.46194041E+01 -1.09111182E+00  7.10692718E+00
  5    5    5      Br   35  --   1.89648791E+02  3.45537624E+01 -6.91439394E-01  7.11296373E+00
  6    6    6      Br   35  --   1.85746056E+02  3.63740594E+01 -8.38385710E-01  7.13312339E+00
  7    7    7      Br   35  --   1.75615987E+02  3.38248075E+01 -1.15665329E+00  7.12107573E+00
  8    8    8      Br   35  --   1.79190550E+02  3.46147454E+01 -1.12158126E+00  7.10903723E+00
  9    9    9      Br   35  --   2.00820906E+02  3.44113526E+01 -1.40168045E+00  7.18046618E+00
  10   10   10     Br   35  --   2.09780278E+02  4.00726223E+01 -8.90897414E-01  7.13162344E+00
  11   11   11     Br   35  --   2.11779324E+02  3.97386971E+01 -8.51525138E-01  7.11802846E+00
  12   12   12     Br   35  --   1.99683289E+02  3.42659247E+01 -1.40946248E+00  7.17629118E+00
  13   13   13     Br   35  --   1.87180580E+02  3.76317127E+01 -1.13432082E+00  7.17831907E+00
  14   14   14     Br   35  --   2.05712461E+02  3.48391586E+01 -1.33179345E+00  7.15766116E+00
  15   15   15     Br   35  --   1.71114769E+02  3.55395791E+01 -1.23733486E+00  7.10986124E+00
  16   16   16     Br   35  --   2.08622324E+02  3.37954728E+01 -1.08094023E+00  7.17753318E+00
  17   17   17     Br   35  --   1.91963656E+02  3.39572781E+01 -1.26079456E+00  7.16139927E+00
  18   18   18     Br   35  --   1.87119795E+02  3.43374810E+01 -1.05176168E+00  7.19851526E+00
  19   19   19     Br   35  --   1.89434824E+02  3.37690903E+01 -1.38350495E+00  7.14667772E+00
  20   20   20     Br   35  --   1.79133760E+02  4.05239565E+01 -1.18519315E+00  7.10686846E+00
  21   21   21     Br   35  --   1.89510150E+02  3.44810866E+01 -1.22978696E+00  7.12388935E+00
  22   22   22     Ag   47  --   1.71422388E+02  4.52042647E+01  4.12762707E-02  1.87873943E+01
  23   23   23     Ba   56  --   3.36008553E+02  5.43017007E+01  3.21232190E+00  9.71366973E+00
  24   24   24     Ba   56  --   3.33571473E+02  5.40464561E+01  3.30253430E+00  9.73970557E+00
  25   25   25     Ba   56  --   3.33101738E+02  5.53746879E+01  3.32329934E+00  9.75709736E+00
  26   26   26     Ba   56  --   3.72232878E+02  5.39673985E+01  3.12024254E+00  9.68998352E+00
  27   27   27     Ba   56  --   3.51203546E+02  5.52598296E+01  3.17667495E+00  9.70513684E+00
------------------------------------------------------------------------------------------------
  Sum                            5.75430356E+03  1.02708558E+03 -6.80913104E-11  2.25000000E+02
```

critic2 took 28.9 s, reading the grids included, with 16 threads (Intel(R) Xeon(R) Processor).

| Element | Valence | Mean N | Hirshfeld charge (e) | Bader charge (e) |
| --- | --- | --- | --- | --- |
| Ba | 10 | 9.721 | +0.279 | +1.593 |
| Mg | 2 | 1.758 | +0.242 | +1.662 |
| Zn | 12 | 11.671 | +0.329 | +0.992 |
| Fe | 16 | 15.628 | +0.372 | +1.497 |
| Ag | 19 | 18.787 | +0.213 | +0.493 |
| Br | 7 | 7.142 | -0.142 | -0.700 |

The nominal charges are oxidation states that were assumed with the composition, and not calculated, so they need not be this structure's. Against them the mean Bader charges are Ba +1.59 for +2 (80%), Mg +1.66 for +2 (83%), Zn +0.99 for +2 (50%), Fe +1.50 for +2 (75%), Ag +0.49 for +2 (25%) and Br -0.70 for -1 (70%).

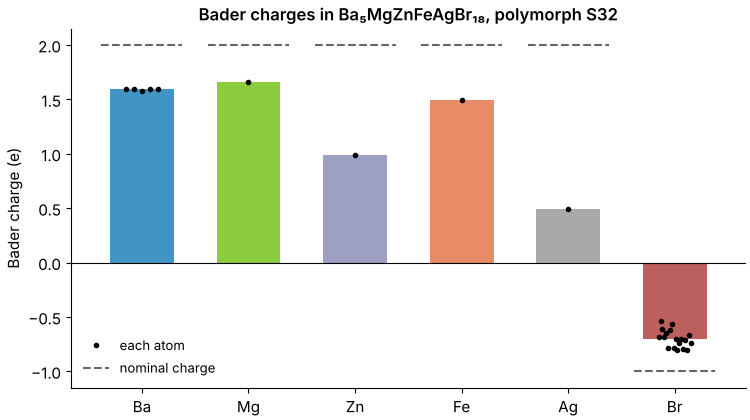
The Bader charge of each atom (dots) and each element's mean (bars), with the assumed nominal charges (dashed).

Neighbours are pairs with no third atom in the sphere that they span, and within 1.2 times either atom's nearest distance, with each distance scaled by the two covalent radii. A contact with under a fifth of the density of the densest one between the same elements is left out, as is one whose line dips twice. Along each pair's straight line the density of all electrons was interpolated, and its least value found. That lies close to the bond critical point of an unbent bond. It is low where closed shells touch, and higher where electrons are shared. Its place divides the distance into two radii.

| Pair | Distance (Å) | In the cell | Least density (e/Å³) | First radius (Å) | Second radius (Å) |
| --- | --- | --- | --- | --- | --- |
| Zn–Br3 | 2.358 | 1 | 0.494 | 1.04 | 1.32 |
| Zn–Br7 | 2.360 | 1 | 0.493 | 1.04 | 1.32 |
| Zn–Br17 | 2.455 | 1 | 0.403 | 1.08 | 1.37 |
| Zn–Br4 | 2.475 | 1 | 0.383 | 1.09 | 1.39 |
| Fe–Br8 | 2.377 | 1 | 0.512 | 1.07 | 1.31 |
| Fe–Br2 | 2.461 | 1 | 0.445 | 1.08 | 1.38 |
| Fe–Br5 | 2.497 | 1 | 0.406 | 1.10 | 1.40 |
| Fe–Br1 | 2.550 | 1 | 0.364 | 1.12 | 1.43 |
| Fe–Br12 | 2.742 | 1 | 0.249 | 1.21 | 1.54 |
| Fe–Br18 | 2.784 | 1 | 0.225 | 1.22 | 1.56 |
| Ag–Br13 | 2.693 | 1 | 0.310 | 1.29 | 1.40 |
| Ag–Br2 | 2.698 | 1 | 0.303 | 1.30 | 1.40 |
| Ag–Br15 | 2.726 | 1 | 0.288 | 1.31 | 1.42 |
| Ag–Br10 | 2.735 | 1 | 0.285 | 1.31 | 1.42 |
| Mg–Br14 | 2.553 | 1 | 0.204 | 0.94 | 1.61 |
| Mg–Br11 | 2.599 | 1 | 0.185 | 0.96 | 1.64 |
| Mg–Br12 | 2.611 | 1 | 0.178 | 0.97 | 1.64 |
| Mg–Br16 | 2.662 | 1 | 0.160 | 0.98 | 1.68 |
| Mg–Br1 | 2.739 | 1 | 0.133 | 1.01 | 1.73 |
| Mg–Br18 | 2.793 | 1 | 0.124 | 1.03 | 1.76 |
| Ba3–Br5 | 3.176 | 1 | 0.159 | 1.56 | 1.62 |
| Ba4–Br4 | 3.227 | 1 | 0.147 | 1.58 | 1.65 |
| Ba1–Br6 | 3.238 | 1 | 0.145 | 1.59 | 1.65 |
| Ba4–Br6 | 3.238 | 1 | 0.144 | 1.59 | 1.65 |
| Ba5–Br15 | 3.240 | 1 | 0.143 | 1.59 | 1.65 |
| Ba3–Br17 | 3.246 | 1 | 0.141 | 1.59 | 1.66 |
| Ba4–Br14 | 3.248 | 1 | 0.140 | 1.59 | 1.66 |
| Ba5–Br10 | 3.287 | 1 | 0.132 | 1.61 | 1.68 |
| Ba3–Br11 | 3.289 | 1 | 0.129 | 1.61 | 1.68 |
| Ba4–Br11 | 3.295 | 1 | 0.128 | 1.61 | 1.68 |
| Ba1–Br14 | 3.310 | 1 | 0.124 | 1.62 | 1.69 |
| Ba2–Br16 | 3.312 | 1 | 0.125 | 1.62 | 1.69 |
| Ba2–Br10 | 3.317 | 1 | 0.125 | 1.63 | 1.69 |
| Ba2–Br9 | 3.328 | 1 | 0.121 | 1.63 | 1.70 |
| Ba1–Br4 | 3.329 | 1 | 0.119 | 1.63 | 1.70 |
| Ba4–Br9 | 3.329 | 1 | 0.121 | 1.63 | 1.70 |
| Ba5–Br1 | 3.330 | 1 | 0.116 | 1.63 | 1.70 |
| Ba5–Br6 | 3.349 | 1 | 0.116 | 1.64 | 1.71 |
| Ba3–Br15 | 3.350 | 1 | 0.118 | 1.64 | 1.71 |
| Ba2–Br4 | 3.358 | 1 | 0.112 | 1.65 | 1.71 |
| Ba5–Br17 | 3.370 | 1 | 0.111 | 1.65 | 1.72 |
| Ba5–Br16 | 3.384 | 1 | 0.107 | 1.66 | 1.73 |
| Ba3–Br12 | 3.388 | 1 | 0.103 | 1.66 | 1.73 |
| Ba1–Br18 | 3.396 | 1 | 0.101 | 1.66 | 1.73 |
| Ba3–Br10 | 3.397 | 1 | 0.105 | 1.66 | 1.73 |
| Ba3–Br13 | 3.406 | 1 | 0.103 | 1.67 | 1.74 |
| Ba5–Br9 | 3.406 | 1 | 0.104 | 1.67 | 1.74 |
| Ba1–Br17 | 3.408 | 1 | 0.101 | 1.67 | 1.74 |
| Ba3–Br3 | 3.418 | 1 | 0.102 | 1.67 | 1.74 |
| Ba2–Br3 | 3.432 | 1 | 0.100 | 1.68 | 1.75 |
| Ba4–Br13 | 3.439 | 1 | 0.099 | 1.69 | 1.75 |
| Ba1–Br2 | 3.440 | 1 | 0.096 | 1.69 | 1.75 |
| Ba1–Br9 | 3.446 | 1 | 0.098 | 1.69 | 1.76 |
| Ba2–Br12 | 3.473 | 1 | 0.090 | 1.70 | 1.77 |
| Ba2–Br18 | 3.506 | 1 | 0.087 | 1.72 | 1.79 |
| Ba4–Br7 | 3.512 | 1 | 0.085 | 1.72 | 1.79 |
| Ba1–Br16 | 3.533 | 1 | 0.082 | 1.73 | 1.80 |
| Ba2–Br13 | 3.541 | 1 | 0.081 | 1.74 | 1.81 |
| Ba2–Br8 | 3.597 | 1 | 0.065 | 1.76 | 1.83 |
| Ba1–Br5 | 3.602 | 1 | 0.070 | 1.76 | 1.84 |
| Ba5–Br7 | 3.612 | 1 | 0.068 | 1.77 | 1.84 |
| Ba2–Br5 | 3.757 | 1 | 0.050 | 1.80 | 1.95 |
| Ba3–Br6 | 3.770 | 1 | 0.050 | 1.81 | 1.96 |
| Ba1–Mg | 4.101 | 1 | 0.040 | 2.01 | 2.09 |
| Ba2–Ag | 4.111 | 1 | 0.035 | 2.01 | 2.10 |

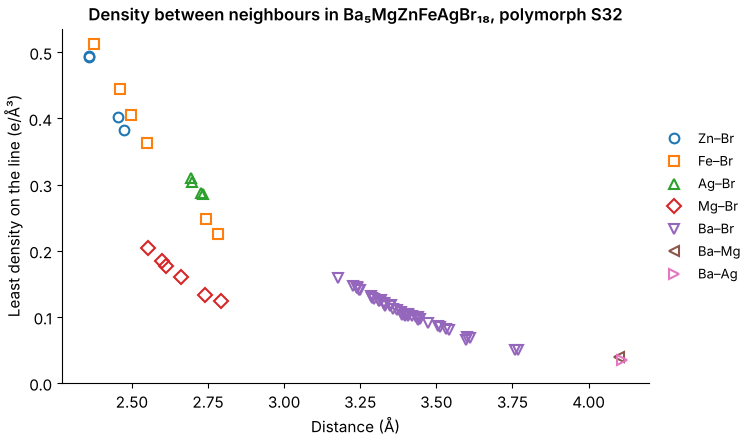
The least electron density on the straight line between each pair of neighbours, against their distance.

This is the density in e/Å³ along the densest contact of each pair of elements, against the share of the way from the first atom to the second.

| Share | Zn–Br, 2.36 Å | Fe–Br, 2.38 Å | Ag–Br, 2.69 Å | Mg–Br, 2.55 Å | Ba–Br, 3.18 Å | Ba–Mg, 4.10 Å | Ba–Ag, 4.11 Å |
| --- | --- | --- | --- | --- | --- | --- | --- |
| 0.15 | 28.1 | 20.1 | 16.8 | 8.79 | 13.1 | 4 | 3.96 |
| 0.20 | 10.1 | 9.42 | 9.2 | 2.75 | 3.52 | 1.57 | 1.57 |
| 0.25 | 3.58 | 3.88 | 4.06 | 0.887 | 1.73 | 0.738 | 0.739 |
| 0.30 | 1.46 | 1.66 | 1.74 | 0.348 | 0.985 | 0.313 | 0.313 |
| 0.35 | 0.755 | 0.846 | 0.811 | 0.214 | 0.536 | 0.13 | 0.128 |
| 0.40 | 0.534 | 0.57 | 0.446 | 0.212 | 0.293 | 0.0629 | 0.0589 |
| 0.45 | 0.495 | 0.512 | 0.324 | 0.264 | 0.184 | 0.0426 | 0.0374 |
| 0.50 | 0.547 | 0.56 | 0.319 | 0.353 | 0.16 | 0.0396 | 0.0348 |
| 0.55 | 0.672 | 0.682 | 0.389 | 0.485 | 0.197 | 0.0432 | 0.0423 |
| 0.60 | 0.865 | 0.873 | 0.536 | 0.68 | 0.293 | 0.049 | 0.0604 |
| 0.65 | 1.13 | 1.14 | 0.775 | 0.951 | 0.469 | 0.0554 | 0.102 |
| 0.70 | 1.54 | 1.54 | 1.13 | 1.33 | 0.763 | 0.0632 | 0.206 |
| 0.75 | 2.54 | 2.5 | 1.71 | 2.02 | 1.21 | 0.0829 | 0.517 |
| 0.80 | 6.81 | 6.56 | 3.65 | 4.65 | 2.07 | 0.205 | 1.61 |
| 0.85 | 27.1 | 26.2 | 14.8 | 19 | 6.53 | 1.06 | 5.75 |

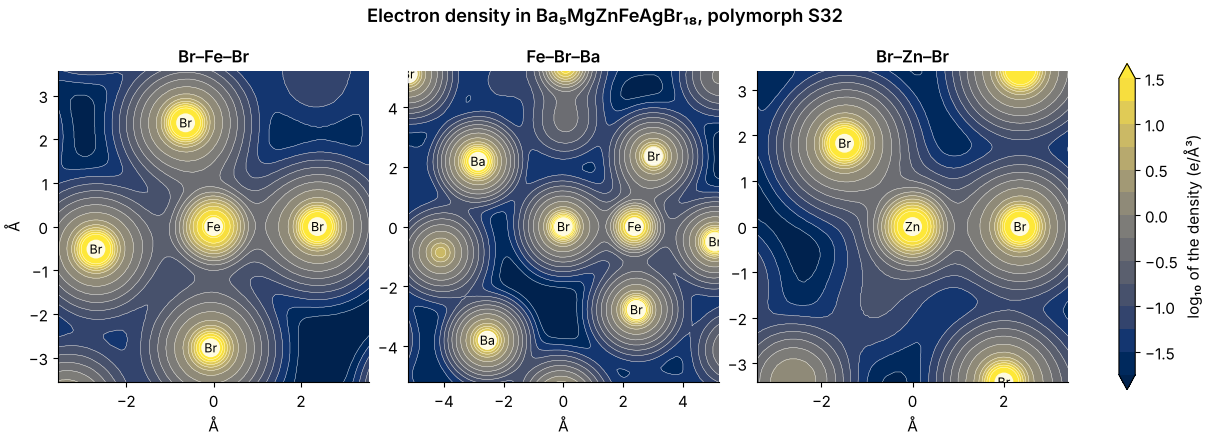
The density of all electrons in planes through Br–Fe–Br, Fe–Br–Ba and Br–Zn–Br, with contours a quarter of a decade apart. Atoms within 0.35 Å of a plane are labelled.

The electron localisation function, ELF, is near 1 where electrons pair, 0.5 in a uniform gas, and near 0 between closed shells. It was found from the smooth valence orbitals, as the mean of the two spins', on a grid of 60×60×60 points, so it is only qualitative near a nucleus, and means nothing inside the cores. These are its values along the same lines.

| Share | Zn–Br | Fe–Br | Ag–Br | Mg–Br | Ba–Br | Ba–Mg | Ba–Ag |
| --- | --- | --- | --- | --- | --- | --- | --- |
| 0.25 | 0.09 | 0.53 | 0.57 | 0.24 | 0.90 | 0.86 | 0.87 |
| 0.30 | 0.16 | 0.34 | 0.43 | 0.47 | 0.88 | 0.67 | 0.72 |
| 0.35 | 0.19 | 0.20 | 0.26 | 0.65 | 0.75 | 0.24 | 0.31 |
| 0.40 | 0.21 | 0.22 | 0.14 | 0.76 | 0.42 | 0.04 | 0.05 |
| 0.45 | 0.35 | 0.38 | 0.12 | 0.82 | 0.13 | 0.02 | 0.02 |
| 0.50 | 0.58 | 0.58 | 0.24 | 0.85 | 0.12 | 0.03 | 0.03 |
| 0.55 | 0.76 | 0.74 | 0.51 | 0.87 | 0.34 | 0.04 | 0.05 |
| 0.60 | 0.83 | 0.82 | 0.75 | 0.88 | 0.68 | 0.06 | 0.09 |
| 0.65 | 0.84 | 0.84 | 0.84 | 0.88 | 0.84 | 0.07 | 0.12 |
| 0.70 | 0.83 | 0.83 | 0.86 | 0.87 | 0.89 | 0.07 | 0.18 |
| 0.75 | 0.78 | 0.79 | 0.85 | 0.84 | 0.89 | 0.06 | 0.28 |

| Pair | Mean ELF where the density is least |
| --- | --- |
| Zn–Br | 0.28 |
| Fe–Br | 0.33 |
| Ag–Br | 0.16 |
| Mg–Br | 0.61 |
| Ba–Br | 0.07 |
| Ba–Mg | 0.03 |
| Ba–Ag | 0.03 |

Only the outer shell of Mg counts in this ELF, which raises it beside that element even where a bond is ionic. A high value there doesn't show covalent bonding.

Its maxima above 0.6 that lie over 0.45 Å from every nucleus mark bonding pairs, lone pairs, or the closed outer shell of an anion or a cation. One this close to a heavy atom can lie inside its core. In a void with almost no density the function is unreliable. Those over 0.5 Å beyond the nearest atom's covalent radius aren't listed. This is the highest beside each site.

| Nearest site | ELF | Fractional position | Distance (Å) | Next nearest | Its distance (Å) |
| --- | --- | --- | --- | --- | --- |
| Ba4 | 0.91 | 0.617 0.900 0.200 | 0.81 | Br4 | 2.83 |
| Ba1 | 0.91 | 0.283 0.533 0.200 | 0.81 | Br6 | 2.85 |
| Ba3 | 0.91 | 0.717 0.467 0.933 | 0.85 | Br6 | 2.92 |
| Ba5 | 0.91 | 0.783 0.167 0.383 | 0.80 | Br9 | 2.62 |
| Br3 | 0.91 | 0.050 0.067 0.833 | 0.83 | Br2 | 2.76 |
| Ba2 | 0.91 | 0.383 0.250 0.633 | 0.85 | Br18 | 2.70 |
| Br2 | 0.91 | 0.150 0.817 0.950 | 0.82 | Fe | 2.78 |
| Br1 | 0.91 | 0.900 0.867 0.633 | 0.80 | Ag | 2.83 |
| Br7 | 0.91 | 0.183 0.867 0.233 | 0.80 | Zn | 2.70 |
| Br5 | 0.90 | 0.433 0.400 0.833 | 0.80 | Fe | 2.84 |
| Br12 | 0.90 | 0.150 0.400 0.783 | 0.84 | Ba2 | 2.73 |
| Br8 | 0.90 | 0.350 0.850 0.550 | 0.84 | Fe | 2.74 |
| Br18 | 0.90 | 0.333 0.600 0.450 | 0.81 | Fe | 3.03 |
| Br14 | 0.90 | 0.983 0.783 0.233 | 0.84 | Mg | 2.98 |
| Br17 | 0.90 | 0.933 0.367 0.183 | 0.86 | Ba5 | 2.59 |
| Br4 | 0.90 | 0.400 0.167 0.950 | 0.85 | Ba2 | 2.52 |
| Br10 | 0.90 | 0.717 0.283 0.717 | 0.85 | Ba3 | 2.55 |
| Br11 | 0.90 | 0.733 0.533 0.500 | 0.87 | Mg | 2.90 |
| Br16 | 0.90 | 0.183 0.250 0.533 | 0.89 | Ba2 | 2.44 |
| Br13 | 0.89 | 0.567 0.883 0.850 | 0.83 | Ba2 | 2.79 |
| Br15 | 0.89 | 0.683 0.150 0.100 | 0.83 | Br4 | 2.96 |
| Br6 | 0.89 | 0.617 0.517 0.117 | 0.84 | Ba3 | 2.94 |
| Br9 | 0.89 | 0.517 0.117 0.483 | 0.89 | Ba2 | 2.46 |
| Ag | 0.62 | 0.783 0.950 0.867 | 0.52 | Br13 | 2.21 |

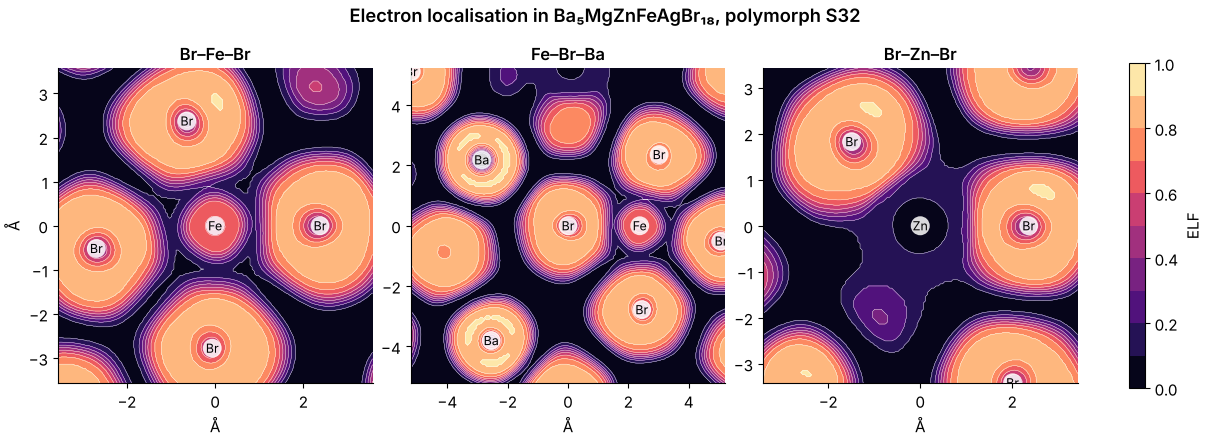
The electron localisation function of the valence electrons in planes through Br–Fe–Br, Fe–Br–Ba and Br–Zn–Br. Atoms within 0.35 Å of a plane are labelled, and values inside their cores mean nothing. Any specks or ragged edges where the density is low are numerical noise.

VASP averages an electron's electrostatic energy in the smooth density over a small sphere round each nucleus. Between atoms of one element, a lower energy tends to bind the core electrons more tightly. It isn't a core level, which also feels exchange and correlation, and the true shape of the atom's own shells inside its sphere. So calculated core levels can split by more or less. These are VASP's values in eV, with the atoms in order of atomic number.

```
 average (electrostatic) potential at core
       1 -42.7248       2 -97.0705       3 -71.7264       4 -68.1133       5 -68.1049
       6 -67.8433       7 -68.2028       8 -68.0727       9 -67.5811      10 -67.8990
      11 -67.8578      12 -67.5920      13 -67.5736      14 -67.6122      15 -68.0664
      16 -67.6296      17 -67.6299      18 -67.3607      19 -67.7481      20 -68.1957
      21 -67.9212      22 -95.8593      23 -90.8158      24 -90.7246      25 -90.4700
      26 -90.6906      27 -90.6908
```

| Site | Energy at the core (eV) | Below the element's mean (eV) | Madelung potential of the Bader charges (V) | Of the nominal charges (V) |
| --- | --- | --- | --- | --- |
| Ba1 | -90.816 | +0.14 | -10.51 | -13.94 |
| Ba2 | -90.725 | +0.05 | -10.57 | -13.49 |
| Ba3 | -90.470 | -0.21 | -10.78 | -13.67 |
| Ba4 | -90.691 | +0.01 | -10.84 | -13.54 |
| Ba5 | -90.691 | +0.01 | -10.84 | -13.85 |
| Mg | -42.725 | 0.00 | -12.30 | -15.90 |
| Zn | -71.726 | 0.00 | -8.60 | -15.38 |
| Fe | -97.070 | 0.00 | -12.32 | -18.12 |
| Ag | -95.859 | 0.00 | -6.17 | -14.25 |
| Br1 | -68.113 | +0.28 | +6.43 | +8.97 |
| Br2 | -68.105 | +0.27 | +4.11 | +8.70 |
| Br3 | -67.843 | +0.01 | +4.80 | +9.22 |
| Br4 | -68.203 | +0.37 | +6.25 | +9.96 |
| Br5 | -68.073 | +0.24 | +5.63 | +7.47 |
| Br6 | -67.581 | -0.25 | +6.01 | +7.05 |
| Br7 | -67.899 | +0.07 | +4.73 | +7.99 |
| Br8 | -67.858 | +0.02 | +4.12 | +5.79 |
| Br9 | -67.592 | -0.24 | +5.99 | +7.21 |
| Br10 | -67.574 | -0.26 | +4.88 | +8.49 |
| Br11 | -67.612 | -0.22 | +6.81 | +7.65 |
| Br12 | -68.066 | +0.23 | +7.54 | +9.42 |
| Br13 | -67.630 | -0.20 | +4.96 | +8.92 |
| Br14 | -67.630 | -0.20 | +6.66 | +8.31 |
| Br15 | -67.361 | -0.47 | +4.70 | +8.95 |
| Br16 | -67.748 | -0.09 | +7.31 | +8.23 |
| Br17 | -68.196 | +0.36 | +6.13 | +9.69 |
| Br18 | -67.921 | +0.09 | +6.72 | +7.59 |

The Madelung potentials are Ewald sums over point charges at the other nuclei. A higher one binds electrons more tightly, but it leaves out the atom's own charge and the shapes of its neighbours, so it need not follow small shifts. Their energy, E = ½ Σ qV, is -3.88 eV per atom with the Bader charges and -7.66 with the nominal ones.

## Thermal expansion and heat capacity of polymorph S32

The phonons here are calculated in the learned interatomic potential that was used for the structure search.

A harmonic crystal doesn't expand. A real one does because its frequencies change with strain, so that straining it can lower the phonons' free energy at the cost of some elastic energy. Two routes are taken. The first expands to first order about the static structure, which gives every direction. The second finds the least of the free energy over several volumes, which also gives the bulk modulus against temperature, but it keeps the static shape of the cell at each volume. Neither includes the change of frequency that the phonons' own amplitudes bring.

### Polymorph S32

The structure (P1, 27 atoms) was taken from DFT and relaxed again in the learned potential, since phonons need a structure at rest in the forces that are used. Its volume went from 31.581 to 31.118 Å³ per atom, a change of −1.5%, and the furthest that an atom moved within the cell was 0.037 Å. The conventional cell is then a = 9.731, b = 9.763 and c = 9.955 Å, with α = 78.6°, β = 87.7° and γ = 65.1°.

The force constants come from moving each of the 27 atoms of the primitive cell by ±0.02 Å along three axes, in a supercell of 216 atoms whose shortest repeat is 20.1 Å. On a mesh of 8×8×8 wave vectors, which avoids Γ, the frequencies reach 9.27 THz and average 3.11 THz. The lowest is 0.11 THz, so none is imaginary.

The mesh's modes are spread as follows, per atom of the crystal. Each mode is divided among the elements by their shares of its kinetic energy.

| Frequency (THz) | All | Mg | Fe | Zn | Br | Ag | Ba |
| --- | --- | --- | --- | --- | --- | --- | --- |
| 0.00 to 0.31 | 0.0046 | 0.0000 | 0.0001 | 0.0001 | 0.0028 | 0.0002 | 0.0013 |
| 0.31 to 0.62 | 0.0485 | 0.0004 | 0.0009 | 0.0011 | 0.0289 | 0.0036 | 0.0137 |
| 0.62 to 0.93 | 0.1131 | 0.0007 | 0.0017 | 0.0036 | 0.0634 | 0.0116 | 0.0322 |
| 0.93 to 1.24 | 0.1862 | 0.0010 | 0.0027 | 0.0068 | 0.1032 | 0.0220 | 0.0506 |
| 1.24 to 1.54 | 0.2122 | 0.0012 | 0.0028 | 0.0052 | 0.1173 | 0.0184 | 0.0674 |
| 1.54 to 1.85 | 0.2319 | 0.0014 | 0.0041 | 0.0070 | 0.1475 | 0.0071 | 0.0649 |
| 1.85 to 2.16 | 0.2384 | 0.0018 | 0.0040 | 0.0070 | 0.1664 | 0.0067 | 0.0525 |
| 2.16 to 2.47 | 0.2580 | 0.0023 | 0.0033 | 0.0080 | 0.1792 | 0.0052 | 0.0600 |
| 2.47 to 2.78 | 0.2361 | 0.0023 | 0.0030 | 0.0039 | 0.1607 | 0.0062 | 0.0600 |
| 2.78 to 3.09 | 0.1917 | 0.0010 | 0.0024 | 0.0030 | 0.1394 | 0.0026 | 0.0432 |
| 3.09 to 3.40 | 0.2187 | 0.0013 | 0.0038 | 0.0020 | 0.1712 | 0.0037 | 0.0368 |
| 3.40 to 3.71 | 0.2050 | 0.0009 | 0.0031 | 0.0012 | 0.1684 | 0.0037 | 0.0277 |
| 3.71 to 4.02 | 0.1646 | 0.0005 | 0.0032 | 0.0006 | 0.1343 | 0.0082 | 0.0177 |
| 4.02 to 4.33 | 0.1477 | 0.0004 | 0.0021 | 0.0009 | 0.1257 | 0.0046 | 0.0141 |
| 4.33 to 4.63 | 0.0987 | 0.0003 | 0.0011 | 0.0002 | 0.0829 | 0.0062 | 0.0079 |
| 4.63 to 4.94 | 0.0370 | 0.0001 | 0.0022 | 0.0000 | 0.0324 | 0.0008 | 0.0015 |
| 5.25 to 5.56 | 0.0964 | 0.0010 | 0.0047 | 0.0118 | 0.0772 | 0.0003 | 0.0014 |
| 5.56 to 5.87 | 0.0148 | 0.0002 | 0.0005 | 0.0063 | 0.0074 | 0.0000 | 0.0003 |
| 5.87 to 6.18 | 0.0340 | 0.0072 | 0.0119 | 0.0012 | 0.0133 | 0.0000 | 0.0004 |
| 6.18 to 6.49 | 0.0654 | 0.0100 | 0.0094 | 0.0146 | 0.0307 | 0.0000 | 0.0007 |
| 6.49 to 6.80 | 0.0117 | 0.0019 | 0.0018 | 0.0028 | 0.0050 | 0.0000 | 0.0002 |
| 7.11 to 7.41 | 0.0430 | 0.0190 | 0.0148 | 0.0001 | 0.0087 | 0.0000 | 0.0003 |
| 7.41 to 7.72 | 0.0577 | 0.0213 | 0.0210 | 0.0010 | 0.0140 | 0.0000 | 0.0004 |
| 7.72 to 8.03 | 0.0104 | 0.0033 | 0.0041 | 0.0003 | 0.0026 | 0.0000 | 0.0001 |
| 8.03 to 8.34 | 0.0370 | 0.0007 | 0.0009 | 0.0223 | 0.0129 | 0.0000 | 0.0001 |
| 8.96 to 9.27 | 0.0370 | 0.0305 | 0.0017 | 0.0001 | 0.0046 | 0.0000 | 0.0002 |

#### Heat capacity and entropy

With x = hν/kT, a mode adds k·x²eˣ/(eˣ − 1)² to the heat capacity, k[x/(eˣ − 1) − ln(1 − e⁻ˣ)] to the entropy, and hν/2 + kT ln(1 − e⁻ˣ) to the free energy. These are averaged over the mesh, and given per atom. The mean square frequency is 13.07 THz², which corresponds to a Debye temperature of (h/k)·√(5⟨ν²⟩/3) = 224 K.

| T (K) | Free energy (meV) | Energy (meV) | Entropy (k) | Cv (k) | Cv (J/(g K)) |
| --- | --- | --- | --- | --- | --- |
| 0 | 19.32 | 19.32 | 0.0000 | 0.0000 | 0.0000 |
| 30 | 18.86 | 20.24 | 0.5352 | 0.9568 | 0.0903 |
| 40 | 18.26 | 21.24 | 0.8653 | 1.3439 | 0.1269 |
| 50 | 17.37 | 22.54 | 1.1998 | 1.6536 | 0.1561 |
| 75 | 13.93 | 26.70 | 1.9769 | 2.1615 | 0.2040 |
| 100 | 8.93 | 31.69 | 2.6409 | 2.4425 | 0.2305 |
| 125 | 2.62 | 37.15 | 3.2052 | 2.6082 | 0.2462 |
| 150 | −4.82 | 42.89 | 3.6907 | 2.7121 | 0.2560 |
| 200 | −22.51 | 54.85 | 4.4888 | 2.8278 | 0.2669 |
| 250 | −43.27 | 67.17 | 5.1267 | 2.8864 | 0.2724 |
| 300 | −66.54 | 79.69 | 5.6562 | 2.9197 | 0.2756 |
| 350 | −91.90 | 92.32 | 6.1079 | 2.9404 | 0.2775 |
| 400 | −119.09 | 105.02 | 6.5015 | 2.9540 | 0.2788 |
| 450 | −147.86 | 117.77 | 6.8500 | 2.9635 | 0.2797 |
| 500 | −178.06 | 130.55 | 7.1626 | 2.9703 | 0.2804 |
| 600 | −242.19 | 156.19 | 7.7051 | 2.9793 | 0.2812 |
| 700 | −310.62 | 181.89 | 8.1648 | 2.9848 | 0.2817 |
| 800 | −382.74 | 207.63 | 8.5636 | 2.9883 | 0.2821 |
| 900 | −458.08 | 233.39 | 8.9157 | 2.9908 | 0.2823 |
| 1000 | −536.29 | 259.17 | 9.2309 | 2.9925 | 0.2825 |

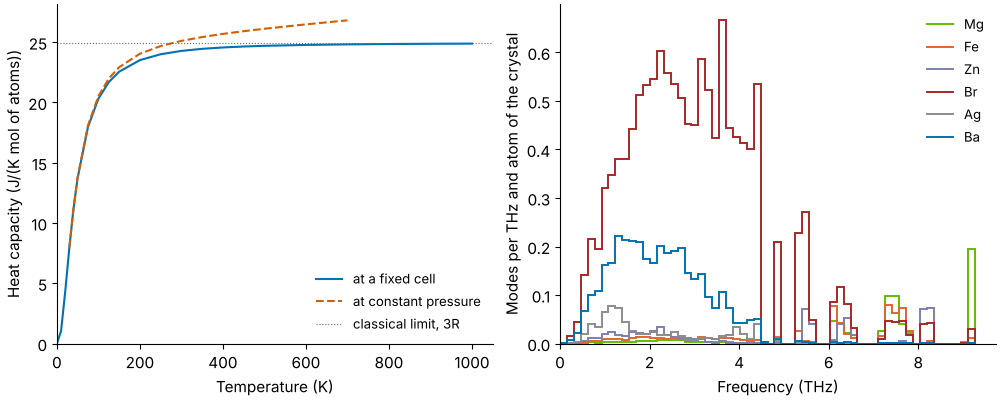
The lattice's heat capacity in S32 (left), and the density of the phonons from which it comes, divided among the elements by their shares of each mode's kinetic energy (right). The curve at constant pressure ends before the strain from warming passes 1.7% in the mean or 3% in one direction.

#### Stiffness

The cell was strained by ±0.6% in each of the six Voigt directions, with shears as engineering strains, and its atoms were relaxed each time. x, y and z are the Cartesian axes in which the conventional cell's unit vectors are a = (1.000, 0.000, 0.000), b = (0.420, 0.907, 0.000), c = (0.041, 0.200, 0.979). Stresses are in GPa, and positive in tension.

| Strain | xx | yy | zz | yz | xz | xy | Energy (meV/atom) | Largest shift (Å) |
| --- | --- | --- | --- | --- | --- | --- | --- | --- |
| +xx | 0.257 | 0.110 | 0.106 | 0.003 | 0.018 | −0.005 | 0.152 | 0.015 |
| −xx | −0.272 | −0.115 | −0.109 | −0.003 | −0.018 | 0.005 | 0.160 | 0.015 |
| +yy | 0.109 | 0.225 | 0.110 | −0.010 | −0.006 | −0.003 | 0.134 | 0.016 |
| −yy | −0.116 | −0.242 | −0.113 | 0.012 | 0.007 | 0.001 | 0.141 | 0.016 |
| +zz | 0.105 | 0.107 | 0.261 | −0.020 | 0.009 | 0.003 | 0.153 | 0.021 |
| −zz | −0.110 | −0.114 | −0.274 | 0.021 | −0.007 | −0.004 | 0.158 | 0.023 |
| +yz | 0.003 | −0.015 | −0.021 | 0.066 | 0.003 | −0.003 | 0.038 | 0.014 |
| −yz | −0.003 | 0.011 | 0.019 | −0.064 | −0.003 | 0.003 | 0.041 | 0.014 |
| +xz | 0.018 | −0.007 | 0.007 | 0.003 | 0.059 | 0.003 | 0.038 | 0.016 |
| −xz | −0.018 | 0.006 | −0.009 | −0.003 | −0.058 | −0.003 | 0.037 | 0.016 |
| +xy | −0.006 | −0.002 | 0.003 | −0.003 | 0.003 | 0.039 | 0.022 | 0.013 |
| −xy | 0.005 | 0.001 | −0.004 | 0.003 | −0.003 | −0.038 | 0.022 | 0.014 |

Each column of the stiffness is the difference between two such stresses over 0.012. So C₁₁ = (0.257 − (−0.272))/0.012 = 44.0 GPa. Making the matrix symmetric and giving it the relaxed structure's symmetry changes no entry by more than 0.2 GPa.

| C (GPa) | xx | yy | zz | yz | xz | xy |
| --- | --- | --- | --- | --- | --- | --- |
| xx | 44.0 | 18.7 | 17.9 | 0.5 | 3.0 | −0.9 |
| yy | 18.7 | 39.0 | 18.5 | −2.0 | −1.1 | −0.3 |
| zz | 17.9 | 18.5 | 44.5 | −3.4 | 1.3 | 0.6 |
| yz | 0.5 | −2.0 | −3.4 | 10.8 | 0.5 | −0.5 |
| xz | 3.0 | −1.1 | 1.3 | 0.5 | 9.8 | 0.5 |
| xy | −0.9 | −0.3 | 0.6 | −0.5 | 0.5 | 6.4 |

Its least eigenvalue is 6.2 GPa, so it resists every strain. Its inverse is the compliance S, and one over the sum of S's upper left nine entries is the static bulk modulus under even pressure, 26.0 GPa.

#### Grüneisen parameters

The force constants were calculated again in each of the twelve strained cells. A mode with eigenvector e and angular frequency ω then has γᵢ = −⟨e|∂D/∂εᵢ|e⟩/(2ω²) = −∂ln ω/∂εᵢ, where D is the dynamical matrix, and its volume parameter is the mean of γ along x, y and z. The optical modes at Γ are these. Modes within 0.005 THz share their mean. No separate long-range electric term is added to the phonons, so the splitting of longitudinal from transverse optical modes is missing at Γ and rough near it.

| Mode | THz | Mostly | γ xx | γ yy | γ zz | γ volume |
| --- | --- | --- | --- | --- | --- | --- |
| 4 | 0.75 | Br 53% | 1.47 | 1.43 | 0.13 | 1.01 |
| 5 | 0.79 | Br 66% | 1.25 | −1.38 | −0.31 | −0.15 |
| 6 | 0.93 | Ba 50% | 0.76 | 3.17 | 2.92 | 2.28 |
| 7 | 1.04 | Br 56% | 2.67 | 2.70 | 1.91 | 2.43 |
| 8 | 1.07 | Br 53% | 1.07 | 1.63 | 0.89 | 1.20 |
| 9 | 1.15 | Br 62% | 2.55 | 3.77 | 0.84 | 2.39 |
| 10 | 1.22 | Br 60% | 0.94 | 1.55 | 2.21 | 1.57 |
| 11 | 1.29 | Br 48% | 1.16 | 2.10 | 2.30 | 1.85 |
| 12 | 1.33 | Br 54% | 2.62 | 1.79 | 2.03 | 2.14 |
| 13 | 1.39 | Br 66% | 2.34 | 2.21 | 1.06 | 1.87 |
| 14 | 1.46 | Br 55% | 2.30 | 1.71 | 1.18 | 1.73 |
| 15 | 1.54 | Br 50% | 2.12 | 2.73 | 1.89 | 2.25 |
| 16 | 1.60 | Br 61% | 1.39 | 1.93 | 2.43 | 1.92 |
| 17 | 1.60 | Br 68% | 1.39 | 1.93 | 2.43 | 1.92 |
| 18 | 1.66 | Br 61% | 1.25 | 2.44 | 1.45 | 1.71 |
| 19 | 1.71 | Br 80% | 1.92 | 2.17 | 1.74 | 1.94 |
| 20 | 1.77 | Br 60% | 1.20 | 2.27 | 0.63 | 1.37 |
| 21 | 1.81 | Br 53% | 1.29 | 2.36 | 0.42 | 1.36 |
| 22 | 1.85 | Br 66% | 1.46 | 2.80 | 1.71 | 1.99 |
| 23 | 1.89 | Br 52% | 2.51 | 1.36 | 1.53 | 1.80 |
| 24 | 1.96 | Br 72% | 1.69 | 2.20 | 0.55 | 1.48 |
| 25 | 2.01 | Br 82% | 1.19 | 1.94 | 2.07 | 1.74 |
| 26 | 2.02 | Br 79% | 1.84 | 1.96 | 2.03 | 1.94 |
| 27 | 2.07 | Br 58% | 0.99 | 1.73 | 2.23 | 1.65 |
| 28 | 2.16 | Br 62% | 1.56 | 2.02 | 1.23 | 1.60 |
| 29 | 2.18 | Br 78% | 1.96 | 1.06 | 0.82 | 1.28 |
| 30 | 2.24 | Br 67% | 1.13 | 2.00 | 2.36 | 1.83 |
| 31 | 2.29 | Br 70% | 1.33 | 2.66 | 1.81 | 1.93 |
| 32 | 2.30 | Br 71% | 1.72 | 1.45 | 1.80 | 1.66 |
| 33 | 2.36 | Br 60% | 3.40 | 0.52 | 1.40 | 1.77 |
| 34 | 2.42 | Br 76% | 1.93 | 2.40 | 1.31 | 1.88 |
| 35 | 2.49 | Br 64% | 1.20 | 1.68 | 1.39 | 1.42 |
| 36 | 2.53 | Br 61% | 2.14 | 2.20 | 1.60 | 1.98 |
| 37 | 2.56 | Br 70% | 1.89 | 1.36 | 1.67 | 1.64 |
| 38 | 2.60 | Br 49% | 2.18 | 2.20 | 1.05 | 1.81 |
| 39 | 2.62 | Br 75% | 1.52 | 2.32 | 1.38 | 1.74 |
| 40 | 2.70 | Br 76% | 1.78 | 2.27 | 1.63 | 1.89 |
| 41 | 2.76 | Br 72% | 1.40 | 1.17 | 2.10 | 1.56 |
| 42 | 2.80 | Br 74% | 1.28 | 1.60 | 1.07 | 1.31 |
| 43 | 2.83 | Br 72% | 2.43 | 1.50 | 1.20 | 1.71 |
| 44 | 2.93 | Br 69% | 1.42 | 1.01 | 0.83 | 1.09 |
| 45 | 2.96 | Ba 48% | 2.13 | 1.29 | 1.37 | 1.60 |
| 46 | 3.03 | Br 74% | 2.10 | 1.84 | 1.23 | 1.73 |
| 47 | 3.08 | Br 70% | 2.03 | 2.46 | 1.26 | 1.92 |
| 48 | 3.11 | Br 78% | 2.04 | 1.70 | 1.93 | 1.89 |
| 49 | 3.20 | Br 87% | 0.77 | 1.64 | 1.17 | 1.19 |
| 50 | 3.24 | Br 82% | 2.28 | 1.05 | 1.65 | 1.66 |
| 51 | 3.29 | Br 75% | 1.38 | 1.81 | 1.42 | 1.54 |
| 52 | 3.35 | Br 75% | 1.62 | 1.60 | 2.79 | 2.00 |
| 53 | 3.38 | Br 86% | 1.17 | 1.97 | 1.81 | 1.65 |
| 54 | 3.42 | Br 86% | 1.02 | 1.56 | 1.45 | 1.34 |
| 55 | 3.53 | Br 79% | 1.97 | 1.93 | 1.86 | 1.92 |
| 56 | 3.59 | Br 82% | 2.12 | 2.19 | 1.27 | 1.86 |
| 57 | 3.62 | Br 84% | 1.61 | 1.62 | 1.68 | 1.63 |
| 58 | 3.68 | Br 85% | 1.55 | 2.03 | 1.59 | 1.73 |
| 59 | 3.74 | Br 82% | 1.88 | 1.17 | 2.11 | 1.72 |
| 60 | 3.77 | Br 88% | 1.29 | 1.51 | 1.44 | 1.42 |
| 61 | 3.86 | Br 79% | 1.73 | 1.60 | 1.42 | 1.58 |
| 62 | 3.91 | Br 89% | 1.03 | 1.33 | 0.79 | 1.05 |
| 63 | 4.00 | Br 80% | 1.72 | 1.57 | 1.53 | 1.61 |
| 64 | 4.00 | Br 86% | 1.38 | 1.64 | 1.44 | 1.49 |
| 65 | 4.10 | Br 91% | 1.14 | 1.50 | 1.69 | 1.44 |
| 66 | 4.22 | Br 80% | 1.68 | 1.30 | 2.13 | 1.70 |
| 67 | 4.26 | Br 91% | 1.50 | 1.14 | 1.94 | 1.53 |
| 68 | 4.38 | Br 83% | 1.27 | 1.25 | 1.25 | 1.26 |
| 69 | 4.42 | Br 90% | 0.95 | 1.25 | 1.25 | 1.15 |
| 70 | 4.84 | Br 87% | 1.05 | 1.13 | 0.97 | 1.05 |
| 71 | 5.28 | Br 82% | 1.02 | 1.15 | 0.75 | 0.97 |
| 72 | 5.41 | Br 93% | 0.64 | 0.39 | 0.22 | 0.42 |
| 73 | 5.52 | Br 53% | 0.44 | 0.06 | −0.20 | 0.10 |
| 74 | 6.11 | Fe 39% | 0.47 | 0.60 | 0.74 | 0.60 |
| 75 | 6.27 | Br 47% | 0.69 | 0.72 | 0.59 | 0.67 |
| 76 | 6.35 | Br 51% | 0.34 | −0.07 | 0.60 | 0.29 |
| 77 | 7.22 | Mg 50% | 0.87 | 0.84 | 0.08 | 0.60 |
| 78 | 7.39 | Mg 55% | 1.03 | 0.29 | −0.08 | 0.41 |
| 79 | 7.59 | Fe 53% | 0.67 | −0.13 | 0.06 | 0.20 |
| 80 | 8.14 | Zn 63% | 0.29 | 0.29 | 0.85 | 0.48 |
| 81 | 9.13 | Mg 83% | 0.31 | 0.48 | 1.56 | 0.78 |

Over the whole mesh, with the branches numbered by frequency at each wave vector:

| Branch | Range (THz) | Mean γ | Its standard deviation | Heat capacity at 300 K (k) | Mostly |
| --- | --- | --- | --- | --- | --- |
| 1 | 0.11 to 0.65 | 1.39 | 0.76 | 0.999 | Br 60% |
| 2 | 0.13 to 0.72 | 1.36 | 0.76 | 0.999 | Br 58% |
| 3 | 0.26 to 0.91 | 1.54 | 0.47 | 0.999 | Br 56% |
| 4 | 0.67 to 0.95 | 1.48 | 0.51 | 0.999 | Br 56% |
| 5 | 0.76 to 1.01 | 1.69 | 0.53 | 0.998 | Br 56% |
| 6 | 0.90 to 1.08 | 1.88 | 0.36 | 0.998 | Br 55% |
| 7 | 0.98 to 1.12 | 1.76 | 0.37 | 0.998 | Br 55% |
| 8 | 1.04 to 1.19 | 1.80 | 0.36 | 0.997 | Br 56% |
| 9 | 1.09 to 1.24 | 1.76 | 0.43 | 0.997 | Br 56% |
| 10 | 1.17 to 1.29 | 1.65 | 0.30 | 0.997 | Br 54% |
| 11 | 1.25 to 1.34 | 1.68 | 0.34 | 0.996 | Br 54% |
| 12 | 1.29 to 1.40 | 1.64 | 0.31 | 0.996 | Br 53% |
| 13 | 1.33 to 1.45 | 1.65 | 0.28 | 0.996 | Br 54% |
| 14 | 1.39 to 1.49 | 1.70 | 0.26 | 0.996 | Br 57% |
| 15 | 1.44 to 1.54 | 1.82 | 0.32 | 0.995 | Br 57% |
| 16 | 1.50 to 1.62 | 1.83 | 0.30 | 0.995 | Br 60% |
| 17 | 1.56 to 1.66 | 1.76 | 0.29 | 0.994 | Br 61% |
| 18 | 1.63 to 1.71 | 1.74 | 0.27 | 0.994 | Br 63% |
| 19 | 1.66 to 1.78 | 1.78 | 0.23 | 0.994 | Br 64% |
| 20 | 1.71 to 1.82 | 1.87 | 0.26 | 0.993 | Br 66% |
| 21 | 1.76 to 1.84 | 1.91 | 0.26 | 0.993 | Br 66% |
| 22 | 1.81 to 1.90 | 1.93 | 0.26 | 0.993 | Br 66% |
| 23 | 1.85 to 1.96 | 1.86 | 0.24 | 0.992 | Br 69% |
| 24 | 1.91 to 2.00 | 1.87 | 0.20 | 0.992 | Br 71% |
| 25 | 1.96 to 2.04 | 1.79 | 0.19 | 0.992 | Br 69% |
| 26 | 2.01 to 2.08 | 1.74 | 0.20 | 0.991 | Br 72% |
| 27 | 2.05 to 2.14 | 1.75 | 0.16 | 0.991 | Br 69% |
| 28 | 2.09 to 2.19 | 1.73 | 0.17 | 0.990 | Br 70% |
| 29 | 2.15 to 2.23 | 1.71 | 0.17 | 0.990 | Br 69% |
| 30 | 2.19 to 2.26 | 1.68 | 0.17 | 0.989 | Br 69% |
| 31 | 2.24 to 2.33 | 1.70 | 0.18 | 0.989 | Br 68% |
| 32 | 2.28 to 2.36 | 1.70 | 0.17 | 0.989 | Br 70% |
| 33 | 2.31 to 2.39 | 1.71 | 0.17 | 0.988 | Br 70% |
| 34 | 2.35 to 2.44 | 1.68 | 0.16 | 0.988 | Br 71% |
| 35 | 2.40 to 2.51 | 1.73 | 0.16 | 0.987 | Br 70% |
| 36 | 2.46 to 2.55 | 1.65 | 0.18 | 0.987 | Br 68% |
| 37 | 2.50 to 2.59 | 1.64 | 0.17 | 0.986 | Br 69% |
| 38 | 2.52 to 2.64 | 1.59 | 0.17 | 0.986 | Br 68% |
| 39 | 2.61 to 2.67 | 1.64 | 0.15 | 0.985 | Br 67% |
| 40 | 2.65 to 2.72 | 1.63 | 0.12 | 0.985 | Br 69% |
| 41 | 2.68 to 2.78 | 1.62 | 0.13 | 0.984 | Br 66% |
| 42 | 2.74 to 2.85 | 1.69 | 0.14 | 0.984 | Br 71% |
| 43 | 2.79 to 2.90 | 1.68 | 0.19 | 0.983 | Br 72% |
| 44 | 2.87 to 2.95 | 1.59 | 0.18 | 0.982 | Br 73% |
| 45 | 2.92 to 3.01 | 1.55 | 0.14 | 0.981 | Br 72% |
| 46 | 2.99 to 3.09 | 1.65 | 0.18 | 0.981 | Br 74% |
| 47 | 3.05 to 3.14 | 1.64 | 0.15 | 0.980 | Br 75% |
| 48 | 3.10 to 3.18 | 1.57 | 0.16 | 0.979 | Br 75% |
| 49 | 3.14 to 3.24 | 1.49 | 0.17 | 0.979 | Br 77% |
| 50 | 3.19 to 3.28 | 1.52 | 0.12 | 0.978 | Br 79% |
| 51 | 3.25 to 3.33 | 1.54 | 0.13 | 0.977 | Br 79% |
| 52 | 3.30 to 3.40 | 1.51 | 0.19 | 0.976 | Br 82% |
| 53 | 3.36 to 3.46 | 1.63 | 0.15 | 0.976 | Br 82% |
| 54 | 3.41 to 3.52 | 1.63 | 0.17 | 0.975 | Br 81% |
| 55 | 3.51 to 3.58 | 1.50 | 0.12 | 0.974 | Br 84% |
| 56 | 3.57 to 3.64 | 1.67 | 0.10 | 0.973 | Br 82% |
| 57 | 3.61 to 3.68 | 1.70 | 0.16 | 0.972 | Br 82% |
| 58 | 3.66 to 3.72 | 1.66 | 0.15 | 0.971 | Br 82% |
| 59 | 3.70 to 3.82 | 1.54 | 0.14 | 0.971 | Br 82% |
| 60 | 3.74 to 3.87 | 1.60 | 0.10 | 0.970 | Br 80% |
| 61 | 3.84 to 3.95 | 1.59 | 0.12 | 0.968 | Br 82% |
| 62 | 3.92 to 4.04 | 1.40 | 0.12 | 0.967 | Br 83% |
| 63 | 3.98 to 4.09 | 1.49 | 0.07 | 0.966 | Br 82% |
| 64 | 4.01 to 4.16 | 1.44 | 0.07 | 0.965 | Br 85% |
| 65 | 4.10 to 4.24 | 1.56 | 0.09 | 0.964 | Br 87% |
| 66 | 4.20 to 4.30 | 1.50 | 0.10 | 0.963 | Br 86% |
| 67 | 4.26 to 4.38 | 1.56 | 0.05 | 0.961 | Br 81% |
| 68 | 4.37 to 4.43 | 1.25 | 0.07 | 0.960 | Br 84% |
| 69 | 4.42 to 4.48 | 1.27 | 0.07 | 0.959 | Br 86% |
| 70 | 4.80 to 4.87 | 1.01 | 0.02 | 0.952 | Br 87% |
| 71 | 5.26 to 5.35 | 0.94 | 0.05 | 0.942 | Br 83% |
| 72 | 5.40 to 5.45 | 0.47 | 0.04 | 0.940 | Br 94% |
| 73 | 5.52 to 5.61 | 0.10 | 0.02 | 0.937 | Br 51% |
| 74 | 6.10 to 6.20 | 0.59 | 0.06 | 0.923 | Br 39% |
| 75 | 6.23 to 6.34 | 0.54 | 0.07 | 0.920 | Br 48% |
| 76 | 6.35 to 6.57 | 0.45 | 0.06 | 0.916 | Br 45% |
| 77 | 7.22 to 7.36 | 0.51 | 0.09 | 0.894 | Mg 43% |
| 78 | 7.37 to 7.52 | 0.42 | 0.09 | 0.889 | Mg 48% |
| 79 | 7.55 to 7.80 | 0.25 | 0.03 | 0.883 | Fe 43% |
| 80 | 8.14 to 8.27 | 0.47 | 0.01 | 0.868 | Zn 60% |
| 81 | 9.11 to 9.27 | 0.77 | 0.01 | 0.838 | Mg 82% |

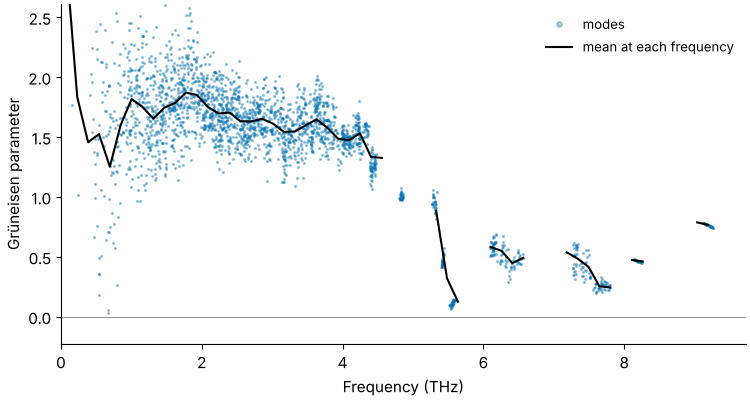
The volume Grüneisen parameters of 2,500 modes of S32 picked at random from the mesh, of which 5 lie outside the plot. A positive one softens as the crystal swells. Modes with a negative one hold 0.1% of the heat capacity at 300 K.

#### Expansion to first order

Warming at a fixed cell builds up a thermal pressure, positive in compression, whose slope with temperature is Σ c·γᵢ/V over the modes, where c is a mode's heat capacity. Letting the cell yield turns that into α = S·Σ c·γ/V. At 300 K, Cv = 2.9197 k per atom and V = 31.118 Å³ per atom, so Cv/V = 1.2954 MPa/K.

| Direction | γ, weighted by heat capacity | Thermal pressure's slope (MPa/K) | α (10⁻⁶/K) |
| --- | --- | --- | --- |
| xx | 1.524 | 1.974 | 24.10 |
| yy | 1.618 | 2.096 | 34.81 |
| zz | 1.338 | 1.733 | 15.14 |
| yz | −0.077 | −0.100 | 0.57 |
| xz | −0.006 | −0.008 | −6.07 |
| xy | −0.066 | −0.086 | −9.20 |

The first three add up to a volume coefficient of 74.0×10⁻⁶/K, and the shears are engineering strains. The tensor's principal values are 14.1, 23.3, 36.6×10⁻⁶/K. Zero-point motion alone swells the static cell by 0.48% in volume. The heat capacity at constant pressure adds T·V·α·C·α, which is 0.0998 k per atom at 300 K.

| T (K) | γ = αBV/Cv | α along a (10⁻⁶/K) | along b | along c | α volume | Volume over the static one (%) | Cp (J/(K mol of atoms)) |
| --- | --- | --- | --- | --- | --- | --- | --- |
| 30 | 1.686 | 8.81 | 11.83 | 4.26 | 27.56 | 0.511 | 7.968 |
| 40 | 1.666 | 12.16 | 16.32 | 6.70 | 38.24 | 0.544 | 11.204 |
| 50 | 1.642 | 14.74 | 19.60 | 8.70 | 46.39 | 0.587 | 13.803 |
| 75 | 1.590 | 18.75 | 24.27 | 11.80 | 58.71 | 0.720 | 18.103 |
| 100 | 1.554 | 20.83 | 26.42 | 13.36 | 64.84 | 0.875 | 20.521 |
| 125 | 1.531 | 22.01 | 27.55 | 14.21 | 68.21 | 1.042 | 21.980 |
| 150 | 1.516 | 22.72 | 28.21 | 14.73 | 70.23 | 1.215 | 22.923 |
| 200 | 1.498 | 23.50 | 28.89 | 15.29 | 72.39 | 1.573 | 24.040 |
| 250 | 1.489 | 23.88 | 29.22 | 15.57 | 73.45 | 1.938 | 24.679 |
| 300 | 1.484 | 24.10 | 29.41 | 15.73 | 74.04 | 2.306 | 25.105 |
| 350 | 1.481 | 24.23 | 29.52 | 15.83 | 74.41 | 2.678 | 25.425 |
| 400 | 1.479 | 24.32 | 29.59 | 15.89 | 74.65 | 3.050 | 25.685 |
| 450 | 1.478 | 24.38 | 29.64 | 15.94 | 74.82 | 3.424 | 25.910 |
| 500 | 1.477 | 24.42 | 29.68 | 15.97 | 74.94 | 3.798 | 26.112 |
| 600 | 1.475 | 24.48 | 29.73 | 16.01 | 75.09 | 4.549 | 26.477 |
| 700 | 1.474 | 24.51 | 29.75 | 16.04 | 75.19 | 5.300 | 26.812 |

Under 30 K the mesh is too coarse for the few modes that count. By 800 K the strain from warming has passed 1.7% in the mean or 3% in one direction, and a theory of first order gives no value.

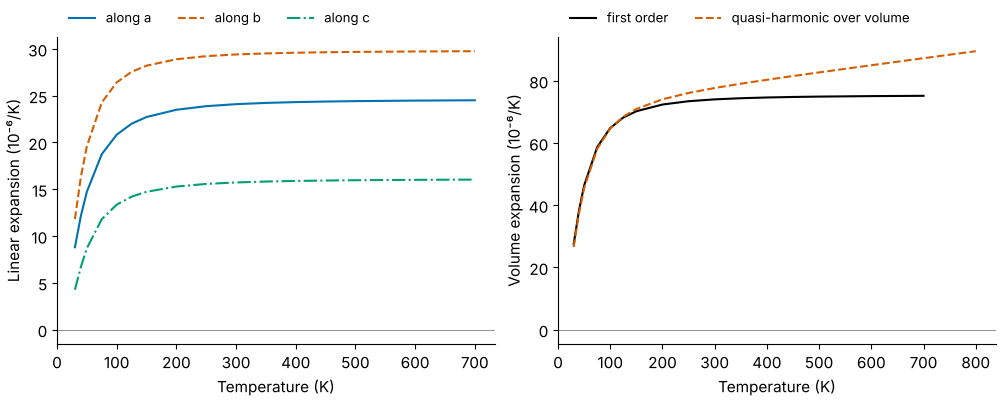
The coefficients of thermal expansion of S32, along the conventional cell's axes to first order (left) and of its volume (right). The first-order curves end before the strain from warming passes 1.7% in the mean or 3% in one direction. The quasi-harmonic curve ends where its least free energy leaves the volumes in the fit, or at 1,000 K.

#### The quasi-harmonic approximation over volume

At each of these volumes the cell's shape and the atoms were relaxed in the static potential, and the phonons were calculated again. Energies are in meV per atom, the static one being measured from the static minimum.

| Change (%) | Volume (Å³/atom) | Static energy | Static pressure (GPa) | Lowest mode (THz) | Mean (THz) | Phonons' free energy at 0 K | 300 K | 600 K | 900 K | In the fit |
| --- | --- | --- | --- | --- | --- | --- | --- | --- | --- | --- |
| −3.5 | 30.029 | 3.33 | 1.015 | 0.11 | 3.254 | 20.18 | −62.81 | −234.87 | −447.12 | no |
| −2.0 | 30.496 | 1.06 | 0.555 | 0.11 | 3.192 | 19.80 | −64.36 | −237.91 | −451.67 | yes |
| −1.0 | 30.807 | 0.26 | 0.269 | 0.11 | 3.154 | 19.57 | −65.31 | −239.77 | −454.46 | yes |
| 0.0 | 31.118 | 0.00 | 0.000 | 0.11 | 3.114 | 19.32 | −66.53 | −242.19 | −458.07 | yes |
| 1.0 | 31.429 | 0.25 | −0.251 | 0.10 | 3.075 | 19.08 | −67.69 | −244.47 | −461.49 | yes |
| 2.0 | 31.741 | 0.97 | −0.485 | 0.09 | 3.037 | 18.84 | −68.90 | −246.86 | −465.06 | yes |
| 3.5 | 32.207 | 2.85 | −0.806 | 0.09 | 2.986 | 18.52 | −70.43 | −249.87 | −469.55 | yes |
| 5.0 | 32.674 | 5.62 | −1.088 | 0.08 | 2.937 | 18.22 | −72.03 | −253.04 | −474.30 | yes |
| 7.0 | 33.297 | 10.49 | −1.408 | 0.07 | 2.879 | 17.86 | −74.07 | −257.06 | −480.32 | yes |
| 9.5 | 34.075 | 18.03 | −1.645 | 0.17i | 2.824 | 17.52 | −76.36 | −261.53 | −486.92 | no |

Modes that are imaginary or under 0.1 THz are left out of the sums, and take their entropy with them. So the fit uses the longest run of volumes round the static one in which a real lowest mode keeps a third of its frequency, the share that is left out changes by under 0.05%, the cell relaxed, and the results lie on smooth curves.

The static energy is fitted by a third-order Birch–Murnaghan curve, which gives the calculated pressures within 0.01 GPa, and the phonons' free energy by a parabola, which misses it at 300 K by at most 0.120 meV per atom. Their sum F is least at the equilibrium volume. There B = V·∂²F/∂V², α = (∂s/∂V)/B with s the entropy, and Cp = Cv + T·V·B·α².

| T (K) | Volume (Å³/atom) | B (GPa) | α volume (10⁻⁶/K) | The same to first order | Cp (J/(K mol of atoms)) |
| --- | --- | --- | --- | --- | --- |
| 0 | 31.2647 | 25.8 | 0.0 | 0.0 | 0.000 |
| 50 | 31.2962 | 25.6 | 45.5 | 46.4 | 13.899 |
| 75 | 31.3375 | 25.4 | 58.2 | 58.7 | 18.180 |
| 100 | 31.3858 | 25.1 | 64.7 | 64.8 | 20.580 |
| 125 | 31.4383 | 24.9 | 68.5 | 68.2 | 22.025 |
| 150 | 31.4937 | 24.7 | 71.0 | 70.2 | 22.957 |
| 200 | 31.6078 | 24.2 | 74.1 | 72.4 | 24.060 |
| 250 | 31.7268 | 23.8 | 76.1 | 73.4 | 24.690 |
| 300 | 31.8493 | 23.3 | 77.7 | 74.0 | 25.114 |
| 350 | 31.9747 | 22.9 | 79.1 | 74.4 | 25.436 |
| 400 | 32.1021 | 22.4 | 80.3 | 74.7 | 25.702 |
| 450 | 32.2323 | 22.0 | 81.5 | 74.8 | 25.935 |
| 500 | 32.3647 | 21.5 | 82.7 | 74.9 | 26.150 |
| 600 | 32.6377 | 20.7 | 85.0 | 75.1 | 26.549 |
| 700 | 32.9199 | 19.9 | 87.3 | 75.2 | 26.928 |
| 800 | 33.2118 | 19.1 | 89.5 | none | 27.301 |

By 900 K the least free energy has left the volumes in the fit, and no value is given.

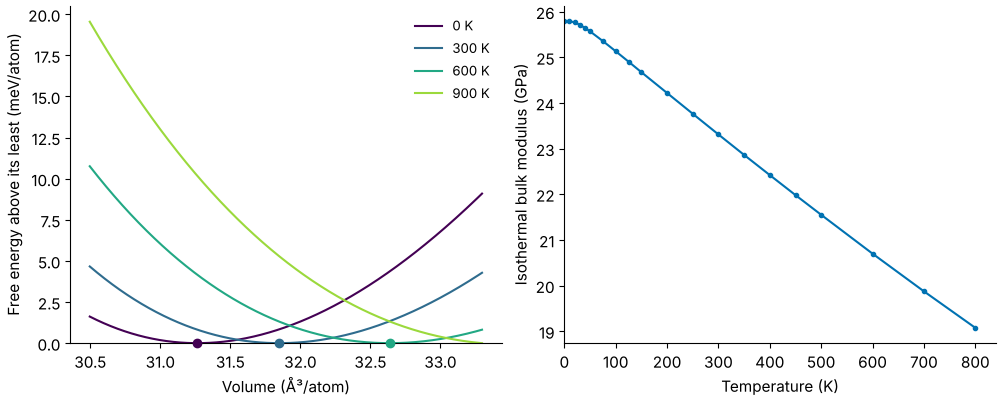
The fitted quasi-harmonic free energy of S32 against volume, each curve measured from its own lowest value, with a dot on each minimum that lies inside the range (left). The bulk modulus is the curvature at the minimum (right).

#### Error bars

The first-order calculation was repeated with a supercell of 108 atoms, a mesh of 6×6×6 and strains of ±1.0%. Its lowest mode is 0.13 THz. At 300 K the two runs give the following.

| Run | α along a (10⁻⁶/K) | along b | along c | α volume | γ = αBV/Cv | Static B (GPa) | Cp (J/(K mol of atoms)) | Entropy (J/(K mol of atoms)) |
| --- | --- | --- | --- | --- | --- | --- | --- | --- |
| Main | 24.10 | 29.41 | 15.73 | 74.04 | 1.48 | 25.97 | 25.11 | 47.03 |
| Repeated | 23.55 | 24.08 | 18.37 | 71.94 | 1.44 | 26.01 | 25.06 | 47.12 |

The fit over volume was repeated without an outer volume.

| Fit | B (GPa) | α volume (10⁻⁶/K) |
| --- | --- | --- |
| All volumes | 23.31 | 77.70 |
| Without the smallest | 23.95 | 76.71 |
| Without the largest | 23.19 | 78.45 |

The potential was tested against r²SCAN+rVV10 (with parallel spins, and U = 2.40 eV on Fe, from the calculation of U) in a cell of 27 atoms of S32, at rest and with every atom moved at random by about 0.06 Å along each axis, one way and then the opposite way. The part of the forces that changes sign is harmonic, and the part that keeps its sign is anharmonic.

| Part | DFT's rms force (eV/Å) | The potential's over DFT's, by least squares | Rms miss |
| --- | --- | --- | --- |
| Harmonic | 0.2450 | 1.01 | 3% |
| Anharmonic | 0.0393 | 1.02 | 5% |

Scaling each set of constants to match DFT gives a further row. The expansion goes as the cubic constants over the square of the harmonic ones, γ as their plain ratio, B as the harmonic ones, and the entropy as −1.5R times their logarithm.

| Value | Source | Arithmetic | Change |
| --- | --- | --- | --- |
| Volume expansion, first order (10⁻⁶/K) | supercell, mesh and strain | 71.94 − 74.04 | −2.10 |
| Volume expansion, first order (10⁻⁶/K) | the two theories | 77.70 − 74.04 | 3.66 |
| Volume expansion, first order (10⁻⁶/K) | the potential against DFT | 74.04 × (1.01²/1.02 − 1) | 0.01 |
| Volume expansion, quasi-harmonic over volume (10⁻⁶/K) | the two theories | 74.04 − 77.70 | −3.66 |
| Volume expansion, quasi-harmonic over volume (10⁻⁶/K) | the fit's range | 76.71 − 77.70 | −0.99 |
| Volume expansion, quasi-harmonic over volume (10⁻⁶/K) | the potential against DFT | 77.70 × (1.01²/1.02 − 1) | 0.01 |
| Grüneisen parameter, αBV/Cv | supercell, mesh and strain | 1.44 − 1.48 | −0.04 |
| Grüneisen parameter, αBV/Cv | the two theories | 3.66 × 0.0200, which is BV/Cv in 10⁶ K | 0.07 |
| Grüneisen parameter, αBV/Cv | the potential against DFT | 1.48 × (1.01/1.02 − 1) | −0.01 |
| Cp (J/(K mol of atoms)) | supercell, mesh and strain | 25.06 − 25.11 | −0.05 |
| Cp (J/(K mol of atoms)) | the expansion's bar | 2 × 4.22/74.04 × 0.83, which is Cp − Cv | 0.09 |
| Vibrational entropy (J/(K mol of atoms)) | supercell, mesh and strain | 47.12 − 47.03 | 0.09 |
| Vibrational entropy (J/(K mol of atoms)) | the potential against DFT | 1.5R × ln 1.01 | 0.12 |
| Static bulk modulus (GPa) | supercell, mesh and strain | 26.01 − 25.97 | 0.04 |
| Static bulk modulus (GPa) | the potential against DFT | 25.97 × (1/1.01 − 1) | −0.26 |
| Bulk modulus, quasi-harmonic over volume (GPa) | the fit's range | 23.95 − 23.31 | 0.64 |
| Bulk modulus, quasi-harmonic over volume (GPa) | the potential against DFT | 23.31 × (1/1.01 − 1) | −0.23 |

A value's bar is the root of the sum of the squares of its changes, and at least one in the last place that is printed.

### The polymorph's values

| At 300 K | Value | Error bar | The bar covers |
| --- | --- | --- | --- |
| Volume expansion, first order (10⁻⁶/K) | 74.0 | ±4.2 | supercell, mesh and strain; the two theories; the potential against DFT |
| Volume expansion, quasi-harmonic over volume (10⁻⁶/K) | 77.7 | ±3.8 | the two theories; the fit's range; the potential against DFT |
| Grüneisen parameter, αBV/Cv | 1.48 | ±0.08 | supercell, mesh and strain; the two theories; the potential against DFT |
| Cp (J/(K mol of atoms)) | 25.11 | ±0.10 | supercell, mesh and strain; the expansion's bar |
| Vibrational entropy (J/(K mol of atoms)) | 47.03 | ±0.15 | supercell, mesh and strain; the potential against DFT |
| Static bulk modulus (GPa) | 26.0 | ±0.3 | supercell, mesh and strain; the potential against DFT |
| Bulk modulus, quasi-harmonic over volume (GPa) | 23.3 | ±0.7 | the fit's range; the potential against DFT |
| Cp (J/(g K)) | 0.285 | ±0.001 | supercell, mesh and strain; the expansion's bar |
| Debye temperature of the hot limit, from the mean square frequency (K) | 224 | not calculated | nothing |

The linear expansion of S32 at 300 K, to first order and in 10⁻⁶/K, is:

| Run | Along a | Along b | Along c | Least principal value | Middle | Greatest |
| --- | --- | --- | --- | --- | --- | --- |
| Main | 24.1 | 29.4 | 15.7 | 14.1 | 23.3 | 36.6 |
| Repeated with other settings | 23.5 | 24.1 | 18.4 | 15.3 | 20.4 | 36.3 |

As a test, six supercells were drawn from the harmonic phonons' own distribution of displacements, with zero-point motion. This is the rms force that the harmonic constants miss in them, as a share of the whole, at the first of 100, 300 and 600 K where it passes 40%. A large share need not shift an element's mean frequency much.

| T (K) | All atoms of S32 | Mg | Fe | Zn | Br | Ag | Ba |
| --- | --- | --- | --- | --- | --- | --- | --- |
| 300 | 51% | 38% | 31% | 31% | 48% | 50% | 67% |

No bar covers anharmonicity beyond the quasi-harmonic level or the functional's error. The test against DFT enters only as overall ratios of the forces in a fixed cell, and strains nothing, so the potential's error can be far over these bars, most of all in the bulk modulus. The potential has no spins, so magnetic order, its heat capacity and its coupling to the lattice are left out. In S32 51% of the rms force at 300 K isn't harmonic, so its values at that temperature and above are rough. No separate long-range electric term is added to the phonons, so the splitting of longitudinal from transverse optical modes is missing at Γ and rough near it. Values above room temperature assume that the phase survives.

## Thermal conductivity of the lattice of polymorph S32

The phonons here are calculated in the learned interatomic potential that was used for the structure search.

Phonons carry heat in two ways. Each mode travels as a particle until it is scattered, which gives κ = Σ c·v·v·τ/V from its heat capacity c, group velocity v and lifetime τ. Where branches lie closer together than their widths, heat also passes between them like a wave. That second part, the coherence, comes from the terms of the Green–Kubo formula that join two different branches at one wave vector, each weighted by a Lorentzian of their difference in frequency with the sum of their widths. It is negligible in simple crystals, but its share grows with temperature, and it can dominate in large or soft cells. Both need the modes' widths, and so the cubic part of the energy.

### Polymorph S32

The structure (27 atoms in the primitive cell) is at rest in the potential, and its harmonic constants come from a supercell of 216 atoms.

#### How anharmonic it is

Six supercells were drawn at each temperature from the harmonic phonons' own distribution of displacements, with zero-point motion and without modes under 0.3 THz. The measure is the rms of the force that the harmonic constants miss, over the rms of the whole force. Perturbation theory is taken here to be rough where that passes 0.4.

| T (K) | All atoms | Mg | Fe | Zn | Br | Ag | Ba |
| --- | --- | --- | --- | --- | --- | --- | --- |
| 100 | 0.217 | 0.220 | 0.211 | 0.189 | 0.208 | 0.336 | 0.247 |
| 300 | 0.510 | 0.378 | 0.309 | 0.307 | 0.479 | 0.503 | 0.669 |
| 600 | 0.550 | 0.490 | 0.437 | 0.447 | 0.527 | 0.646 | 0.658 |

#### Third-order force constants

Each atom of the primitive cell was moved by ±0.03 Å along each axis, together with each atom within 7.03 Å of it, in a supercell of 135 atoms. That took 46,116 supercells. From the force F on a third atom, Φ = −[F(+,+) − F(+,−) − F(−,+) + F(−,−)]/(4h²), where h is the step. The constants were kept for the 30,621 ordered sets of three atoms, the first in the primitive cell, that all lie within that range of one another. They should not depend on the order of the three, and averaging over the orders changed them by 2.49%. They should also sum to zero over any one atom, since moving the whole crystal costs nothing. The cut-off breaks that rule slightly, and restoring it changed them by 1.07%.

#### Widths

A mode decays into two others, or merges with one, at a rate given by the golden rule, and its width is that rate over 2π. The sum runs over a mesh of 216 wave vectors, of which 112 are distinct, with tetrahedra for the conservation of energy. Natural isotopes add a width that doesn't depend on temperature. Widths here are full widths in THz, and a lifetime is τ = 1/(2π × width). These are the optical modes at Γ. The rule fails for a mode that is wider than its frequency, and overstates the isotopes' width in a flat branch. No separate long-range electric term is added to the phonons, so the splitting of longitudinal from transverse optical modes is missing at Γ and rough near it.

| Mode | THz | Width at 100 K | 300 K | 600 K | From isotopes | Lifetime at 300 K (ps) |
| --- | --- | --- | --- | --- | --- | --- |
| 4 | 0.75 | 0.0333 | 0.1044 | 0.2096 | 0.0000 | 1.52 |
| 5 | 0.79 | 0.0295 | 0.0934 | 0.1878 | 0.0000 | 1.70 |
| 6 | 0.93 | 0.0402 | 0.1267 | 0.2547 | 0.0001 | 1.26 |
| 7 | 1.04 | 0.0555 | 0.1737 | 0.3489 | 0.0001 | 0.916 |
| 8 | 1.07 | 0.0319 | 0.1009 | 0.2028 | 0.0001 | 1.58 |
| 9 | 1.15 | 0.0486 | 0.1513 | 0.3037 | 0.0001 | 1.05 |
| 10 | 1.22 | 0.0357 | 0.1143 | 0.2301 | 0.0001 | 1.39 |
| 11 | 1.29 | 0.0333 | 0.1068 | 0.2150 | 0.0002 | 1.49 |
| 12 | 1.33 | 0.0425 | 0.1336 | 0.2686 | 0.0002 | 1.19 |
| 13 | 1.39 | 0.0397 | 0.1248 | 0.2508 | 0.0002 | 1.27 |
| 14 | 1.46 | 0.0529 | 0.1637 | 0.3284 | 0.0002 | 0.972 |
| 15 | 1.54 | 0.0349 | 0.1100 | 0.2211 | 0.0001 | 1.45 |
| 16 | 1.60 | 0.0409 | 0.1290 | 0.2593 | 0.0002 | 1.23 |
| 17 | 1.60 | 0.0452 | 0.1454 | 0.2929 | 0.0003 | 1.09 |
| 18 | 1.66 | 0.0460 | 0.1443 | 0.2899 | 0.0004 | 1.10 |
| 19 | 1.71 | 0.0478 | 0.1497 | 0.3007 | 0.0004 | 1.06 |
| 20 | 1.77 | 0.0491 | 0.1549 | 0.3115 | 0.0003 | 1.03 |
| 21 | 1.81 | 0.0472 | 0.1475 | 0.2963 | 0.0002 | 1.08 |
| 22 | 1.85 | 0.0516 | 0.1609 | 0.3230 | 0.0004 | 0.987 |
| 23 | 1.89 | 0.0454 | 0.1451 | 0.2922 | 0.0002 | 1.10 |
| 24 | 1.96 | 0.0547 | 0.1684 | 0.3377 | 0.0003 | 0.943 |
| 25 | 2.01 | 0.0590 | 0.1874 | 0.3771 | 0.0003 | 0.848 |
| 26 | 2.02 | 0.0435 | 0.1349 | 0.2708 | 0.0002 | 1.18 |
| 27 | 2.07 | 0.0617 | 0.1904 | 0.3819 | 0.0002 | 0.835 |
| 28 | 2.16 | 0.0493 | 0.1527 | 0.3065 | 0.0004 | 1.04 |
| 29 | 2.18 | 0.0445 | 0.1366 | 0.2739 | 0.0010 | 1.16 |
| 30 | 2.24 | 0.0648 | 0.2033 | 0.4085 | 0.0006 | 0.781 |
| 31 | 2.29 | 0.0528 | 0.1652 | 0.3320 | 0.0003 | 0.961 |
| 32 | 2.30 | 0.0470 | 0.1438 | 0.2883 | 0.0006 | 1.10 |
| 33 | 2.36 | 0.0769 | 0.2328 | 0.4661 | 0.0008 | 0.681 |
| 34 | 2.42 | 0.0528 | 0.1634 | 0.3280 | 0.0009 | 0.969 |
| 35 | 2.49 | 0.0481 | 0.1501 | 0.3015 | 0.0005 | 1.06 |
| 36 | 2.53 | 0.0598 | 0.1828 | 0.3665 | 0.0003 | 0.869 |
| 37 | 2.56 | 0.0543 | 0.1688 | 0.3388 | 0.0009 | 0.938 |
| 38 | 2.60 | 0.0804 | 0.2442 | 0.4891 | 0.0006 | 0.650 |
| 39 | 2.62 | 0.0538 | 0.1650 | 0.3308 | 0.0006 | 0.961 |
| 40 | 2.70 | 0.0520 | 0.1595 | 0.3198 | 0.0008 | 0.993 |
| 41 | 2.76 | 0.0567 | 0.1719 | 0.3443 | 0.0006 | 0.923 |
| 42 | 2.80 | 0.0523 | 0.1603 | 0.3215 | 0.0006 | 0.989 |
| 43 | 2.83 | 0.0805 | 0.2440 | 0.4887 | 0.0005 | 0.651 |
| 44 | 2.93 | 0.0564 | 0.1706 | 0.3415 | 0.0007 | 0.929 |
| 45 | 2.96 | 0.0737 | 0.2216 | 0.4434 | 0.0004 | 0.717 |
| 46 | 3.03 | 0.0602 | 0.1828 | 0.3661 | 0.0016 | 0.863 |
| 47 | 3.08 | 0.0746 | 0.2271 | 0.4551 | 0.0014 | 0.696 |
| 48 | 3.11 | 0.0798 | 0.2428 | 0.4865 | 0.0007 | 0.654 |
| 49 | 3.20 | 0.0641 | 0.1932 | 0.3869 | 0.0020 | 0.815 |
| 50 | 3.24 | 0.0782 | 0.2360 | 0.4725 | 0.0017 | 0.670 |
| 51 | 3.29 | 0.0778 | 0.2362 | 0.4731 | 0.0024 | 0.667 |
| 52 | 3.35 | 0.0777 | 0.2307 | 0.4611 | 0.0017 | 0.685 |
| 53 | 3.38 | 0.0585 | 0.1765 | 0.3535 | 0.0015 | 0.894 |
| 54 | 3.42 | 0.0655 | 0.1946 | 0.3889 | 0.0019 | 0.810 |
| 55 | 3.53 | 0.0723 | 0.2161 | 0.4323 | 0.0012 | 0.732 |
| 56 | 3.59 | 0.0613 | 0.1794 | 0.3579 | 0.0027 | 0.874 |
| 57 | 3.62 | 0.0742 | 0.2200 | 0.4397 | 0.0030 | 0.714 |
| 58 | 3.68 | 0.0647 | 0.1908 | 0.3811 | 0.0041 | 0.817 |
| 59 | 3.74 | 0.0666 | 0.1950 | 0.3891 | 0.0016 | 0.810 |
| 60 | 3.77 | 0.0754 | 0.2246 | 0.4492 | 0.0014 | 0.704 |
| 61 | 3.86 | 0.0987 | 0.2931 | 0.5860 | 0.0029 | 0.538 |
| 62 | 3.91 | 0.0775 | 0.2282 | 0.4557 | 0.0018 | 0.692 |
| 63 | 4.00 | 0.0740 | 0.2121 | 0.4225 | 0.0234 | 0.676 |
| 64 | 4.00 | 0.0733 | 0.2132 | 0.4252 | 0.0028 | 0.737 |
| 65 | 4.10 | 0.0670 | 0.1957 | 0.3905 | 0.0022 | 0.804 |
| 66 | 4.22 | 0.0823 | 0.2385 | 0.4755 | 0.0075 | 0.647 |
| 67 | 4.26 | 0.0635 | 0.1869 | 0.3733 | 0.0017 | 0.844 |
| 68 | 4.38 | 0.1586 | 0.4500 | 0.8951 | 0.0037 | 0.351 |
| 69 | 4.42 | 0.0763 | 0.2200 | 0.4385 | 0.0032 | 0.713 |
| 70 | 4.84 | 0.0865 | 0.2476 | 0.4932 | 0.0219 | 0.591 |
| 71 | 5.28 | 0.1503 | 0.4287 | 0.8537 | 0.0217 | 0.353 |
| 72 | 5.41 | 0.0309 | 0.0912 | 0.1822 | 0.0476 | 1.15 |
| 73 | 5.52 | 0.0535 | 0.1599 | 0.3200 | 0.0000 | 0.996 |
| 74 | 6.11 | 0.1070 | 0.3111 | 0.6209 | 0.0422 | 0.450 |
| 75 | 6.27 | 0.1078 | 0.3057 | 0.6086 | 0.0320 | 0.471 |
| 76 | 6.35 | 0.0580 | 0.1754 | 0.3516 | 0.0000 | 0.907 |
| 77 | 7.22 | 0.1047 | 0.2825 | 0.5588 | 0.0103 | 0.544 |
| 78 | 7.39 | 0.0592 | 0.1562 | 0.3083 | 0.0441 | 0.794 |
| 79 | 7.59 | 0.0639 | 0.1782 | 0.3542 | 0.0118 | 0.837 |
| 80 | 8.14 | 0.0630 | 0.1602 | 0.3144 | 0.0000 | 0.994 |
| 81 | 9.13 | 0.0721 | 0.1786 | 0.3493 | 0.4654 | 0.247 |

Over the whole mesh at 300 K, with the branches numbered by frequency and the means weighted by heat capacity:

| Branch | Mean THz | Heat capacity (kJ/(m³ K)) | Mean speed (km/s) | Mean width (THz) | Particle conductivity (mW/(m K)) |
| --- | --- | --- | --- | --- | --- |
| 1 | 0.49 | 16.3 | 0.691 | 0.0742 | 16.3 |
| 2 | 0.60 | 16.3 | 0.687 | 0.0709 | 22.0 |
| 3 | 0.73 | 16.3 | 0.626 | 0.0766 | 15.8 |
| 4 | 0.83 | 16.4 | 0.492 | 0.0843 | 3.5 |
| 5 | 0.92 | 16.4 | 0.391 | 0.0902 | 2.8 |
| 6 | 0.99 | 16.4 | 0.329 | 0.1010 | 1.3 |
| 7 | 1.05 | 16.4 | 0.340 | 0.1078 | 1.4 |
| 8 | 1.12 | 16.4 | 0.310 | 0.1164 | 1.0 |
| 9 | 1.17 | 16.4 | 0.328 | 0.1210 | 1.0 |
| 10 | 1.23 | 16.4 | 0.269 | 0.1186 | 0.6 |
| 11 | 1.29 | 16.4 | 0.263 | 0.1271 | 0.6 |
| 12 | 1.34 | 16.4 | 0.259 | 0.1254 | 0.6 |
| 13 | 1.39 | 16.4 | 0.253 | 0.1219 | 0.5 |
| 14 | 1.44 | 16.4 | 0.247 | 0.1251 | 0.5 |
| 15 | 1.49 | 16.4 | 0.264 | 0.1337 | 0.6 |
| 16 | 1.56 | 16.3 | 0.267 | 0.1397 | 0.6 |
| 17 | 1.61 | 16.3 | 0.260 | 0.1450 | 0.5 |
| 18 | 1.67 | 16.3 | 0.224 | 0.1478 | 0.4 |
| 19 | 1.71 | 16.3 | 0.240 | 0.1542 | 0.4 |
| 20 | 1.75 | 16.3 | 0.217 | 0.1598 | 0.3 |
| 21 | 1.80 | 16.3 | 0.230 | 0.1552 | 0.4 |
| 22 | 1.85 | 16.3 | 0.226 | 0.1595 | 0.3 |
| 23 | 1.90 | 16.3 | 0.245 | 0.1612 | 0.4 |
| 24 | 1.95 | 16.3 | 0.214 | 0.1786 | 0.3 |
| 25 | 2.00 | 16.3 | 0.214 | 0.1646 | 0.3 |
| 26 | 2.04 | 16.3 | 0.206 | 0.1608 | 0.3 |
| 27 | 2.10 | 16.3 | 0.213 | 0.1631 | 0.3 |
| 28 | 2.14 | 16.3 | 0.220 | 0.1580 | 0.3 |
| 29 | 2.19 | 16.3 | 0.211 | 0.1614 | 0.3 |
| 30 | 2.23 | 16.3 | 0.194 | 0.1603 | 0.2 |
| 31 | 2.28 | 16.3 | 0.191 | 0.1664 | 0.2 |
| 32 | 2.32 | 16.2 | 0.193 | 0.1702 | 0.2 |
| 33 | 2.36 | 16.2 | 0.181 | 0.1809 | 0.2 |
| 34 | 2.40 | 16.2 | 0.188 | 0.1758 | 0.2 |
| 35 | 2.45 | 16.2 | 0.250 | 0.1761 | 0.4 |
| 36 | 2.50 | 16.2 | 0.230 | 0.1764 | 0.3 |
| 37 | 2.55 | 16.2 | 0.194 | 0.1746 | 0.2 |
| 38 | 2.59 | 16.2 | 0.211 | 0.1798 | 0.3 |
| 39 | 2.64 | 16.2 | 0.193 | 0.1738 | 0.2 |
| 40 | 2.68 | 16.2 | 0.201 | 0.1771 | 0.2 |
| 41 | 2.73 | 16.2 | 0.222 | 0.1817 | 0.3 |
| 42 | 2.79 | 16.2 | 0.251 | 0.1886 | 0.4 |
| 43 | 2.85 | 16.2 | 0.243 | 0.1993 | 0.3 |
| 44 | 2.91 | 16.1 | 0.215 | 0.2033 | 0.3 |
| 45 | 2.97 | 16.1 | 0.182 | 0.1987 | 0.2 |
| 46 | 3.03 | 16.1 | 0.193 | 0.1999 | 0.2 |
| 47 | 3.09 | 16.1 | 0.181 | 0.2057 | 0.2 |
| 48 | 3.14 | 16.1 | 0.175 | 0.2099 | 0.2 |
| 49 | 3.18 | 16.1 | 0.177 | 0.2042 | 0.2 |
| 50 | 3.24 | 16.1 | 0.185 | 0.2208 | 0.2 |
| 51 | 3.29 | 16.1 | 0.183 | 0.2197 | 0.2 |
| 52 | 3.35 | 16.0 | 0.209 | 0.2157 | 0.2 |
| 53 | 3.41 | 16.0 | 0.193 | 0.2142 | 0.2 |
| 54 | 3.46 | 16.0 | 0.197 | 0.1979 | 0.2 |
| 55 | 3.55 | 16.0 | 0.140 | 0.2140 | 0.1 |
| 56 | 3.61 | 16.0 | 0.138 | 0.2111 | 0.1 |
| 57 | 3.65 | 16.0 | 0.136 | 0.2034 | 0.1 |
| 58 | 3.69 | 16.0 | 0.141 | 0.2102 | 0.1 |
| 59 | 3.75 | 15.9 | 0.202 | 0.2184 | 0.2 |
| 60 | 3.81 | 15.9 | 0.224 | 0.2372 | 0.2 |
| 61 | 3.89 | 15.9 | 0.189 | 0.2898 | 0.1 |
| 62 | 3.98 | 15.9 | 0.206 | 0.2334 | 0.2 |
| 63 | 4.03 | 15.9 | 0.194 | 0.2326 | 0.2 |
| 64 | 4.08 | 15.9 | 0.212 | 0.2313 | 0.2 |
| 65 | 4.18 | 15.8 | 0.211 | 0.2202 | 0.2 |
| 66 | 4.24 | 15.8 | 0.160 | 0.2349 | 0.1 |
| 67 | 4.33 | 15.8 | 0.172 | 0.2438 | 0.1 |
| 68 | 4.40 | 15.8 | 0.120 | 0.3529 | 0.0 |
| 69 | 4.45 | 15.8 | 0.118 | 0.2731 | 0.1 |
| 70 | 4.84 | 15.6 | 0.103 | 0.2446 | 0.0 |
| 71 | 5.30 | 15.5 | 0.129 | 0.3998 | 0.0 |
| 72 | 5.42 | 15.4 | 0.064 | 0.1577 | 0.0 |
| 73 | 5.55 | 15.4 | 0.131 | 0.2391 | 0.1 |
| 74 | 6.14 | 15.2 | 0.172 | 0.3222 | 0.1 |
| 75 | 6.29 | 15.1 | 0.224 | 0.2677 | 0.2 |
| 76 | 6.46 | 15.0 | 0.350 | 0.2616 | 0.4 |
| 77 | 7.29 | 14.7 | 0.216 | 0.3450 | 0.1 |
| 78 | 7.45 | 14.6 | 0.228 | 0.2986 | 0.2 |
| 79 | 7.68 | 14.5 | 0.378 | 0.2075 | 0.6 |
| 80 | 8.19 | 14.3 | 0.187 | 0.3933 | 0.1 |
| 81 | 9.19 | 13.8 | 0.248 | 0.6320 | 0.1 |

The heat capacity comes to 1.30 MJ/(m³ K), and the last column to 0.0834 W/(m K). The mean mode moves at 0.23 km/s and has a width of 0.19 THz, against a mean spacing between branches of 9.27/81 = 0.11 THz. Weighted by the particle conductivity, the median speed is 1.20 km/s, the median lifetime 3.7 ps and the median mean free path 4.7 nm.

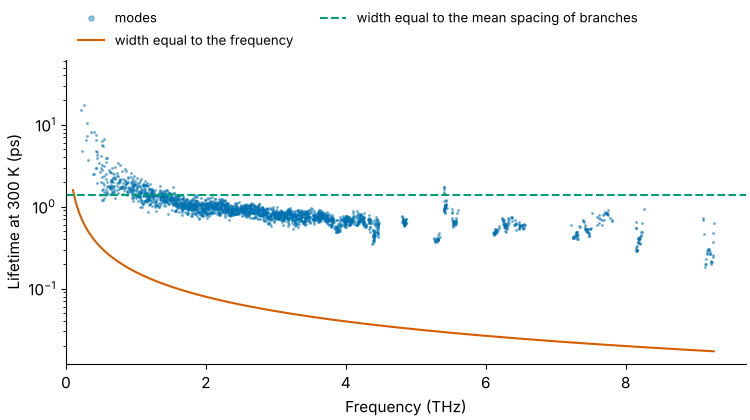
The lifetimes at 300 K of 2,500 modes of S32, picked at random from the mesh's distinct wave vectors. Modes below the dashed line overlap their neighbours, as do some above it where branches crowd. Below the solid line a mode would hardly oscillate, and none of those drawn lies there.

#### The conductivity

Conductivities are in W/(m K). x, y and z are the Cartesian axes in which the conventional cell's unit vectors are a = (1.000, 0.000, 0.000), b = (0.420, 0.907, 0.000), c = (0.041, 0.200, 0.979).

| T (K) | xx | yy | zz | yz | xz | xy | Mean as particles | Mean between branches | Mean in total | Width ÷ frequency, capped at 100%, mean by heat capacity |
| --- | --- | --- | --- | --- | --- | --- | --- | --- | --- | --- |
| 50 | 0.603 | 0.646 | 0.609 | 0.013 | 0.010 | −0.032 | 0.543 | 0.076 | 0.619 | 1.2% |
| 100 | 0.382 | 0.400 | 0.398 | 0.002 | 0.015 | −0.014 | 0.252 | 0.141 | 0.393 | 2.4% |
| 150 | 0.326 | 0.337 | 0.345 | −0.001 | 0.017 | −0.009 | 0.167 | 0.169 | 0.336 | 3.6% |
| 200 | 0.300 | 0.307 | 0.319 | −0.002 | 0.018 | −0.006 | 0.125 | 0.184 | 0.309 | 4.8% |
| 300 | 0.275 | 0.279 | 0.295 | −0.004 | 0.019 | −0.004 | 0.083 | 0.200 | 0.283 | 7.1% |
| 400 | 0.263 | 0.265 | 0.282 | −0.005 | 0.020 | −0.002 | 0.063 | 0.207 | 0.270 | 9.5% |
| 500 | 0.255 | 0.257 | 0.274 | −0.005 | 0.020 | −0.001 | 0.050 | 0.212 | 0.262 | 11.8% |
| 600 | 0.249 | 0.251 | 0.268 | −0.006 | 0.020 | −0.001 | 0.042 | 0.214 | 0.256 | 14.2% |
| 750 | 0.243 | 0.245 | 0.260 | −0.006 | 0.019 | 0.000 | 0.034 | 0.216 | 0.249 | 17.7% |
| 900 | 0.239 | 0.240 | 0.255 | −0.006 | 0.019 | 0.001 | 0.028 | 0.216 | 0.244 | 21.2% |

At 300 K the principal values are 0.263, 0.278 and 0.308, and the terms between branches give 71% of the mean. From 300 to 600 K the mean goes as T to the power −0.14, where particles with a classical heat capacity would give −1. The value at 50 K hangs on few modes, and is the least sure.

With the heat capacity C, the mean conductivity gives the diffusivity κ/C, which sets how fast a change of temperature spreads, and the effusivity √(κC), which sets how much heat a surface takes up.

| T (K) | κ (W/(m K)) | C (MJ/(m³ K)) | Diffusivity (mm²/s) | Effusivity (W √s/(m² K)) |
| --- | --- | --- | --- | --- |
| 100 | 0.393 | 1.08 | 0.363 | 650 |
| 300 | 0.283 | 1.30 | 0.218 | 610 |
| 600 | 0.256 | 1.32 | 0.194 | 580 |

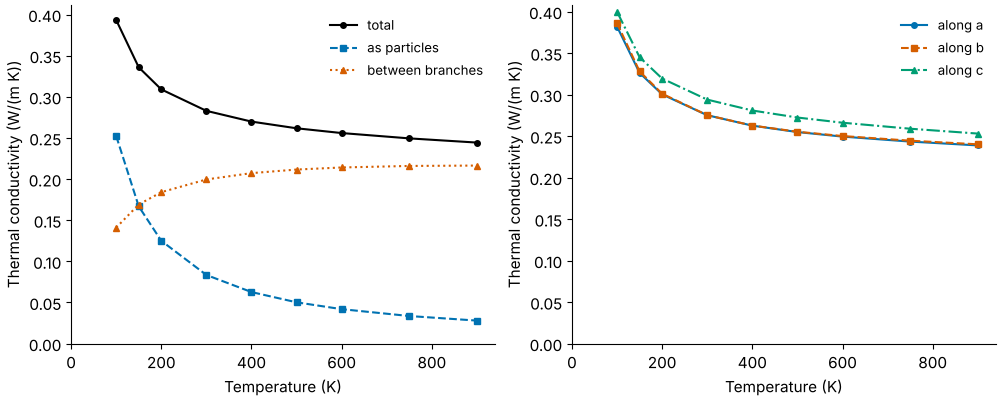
The lattice's thermal conductivity of S32, from the first run (on a mesh, with Lorentzian lines), as the mean over directions with its two parts (left), and in total along the conventional cell's axes (right).

#### Which phonons carry it

| Frequency (THz) | Particle conductivity at 300 K (mW/(m K)) |
| --- | --- |
| 0.00 to 0.46 | 27.1 |
| 0.46 to 0.93 | 32.7 |
| 0.93 to 1.39 | 7.3 |
| 1.39 to 1.85 | 4.1 |
| 1.85 to 2.32 | 3.0 |
| 2.32 to 2.78 | 2.5 |
| 2.78 to 3.25 | 1.8 |
| 3.25 to 3.71 | 1.2 |
| 3.71 to 4.17 | 1.2 |
| 4.17 to 4.64 | 0.4 |
| 4.64 to 5.10 | 0.0 |
| 5.10 to 5.56 | 0.1 |
| 5.56 to 6.03 | 0.0 |
| 6.03 to 6.49 | 0.6 |
| 6.49 to 6.95 | 0.1 |
| 6.95 to 7.42 | 0.1 |
| 7.42 to 7.88 | 0.8 |
| 7.88 to 8.35 | 0.1 |
| 8.35 to 8.81 | 0.0 |
| 8.81 to 9.27 | 0.1 |

| Mean free path up to (nm) | Share of the particle conductivity |
| --- | --- |
| 0.12 | 1.6% |
| 0.24 | 8.4% |
| 0.48 | 20.8% |
| 0.96 | 29.4% |
| 1.9 | 37.4% |
| 3.9 | 46.3% |
| 7.7 | 59.9% |
| 15 | 80.7% |

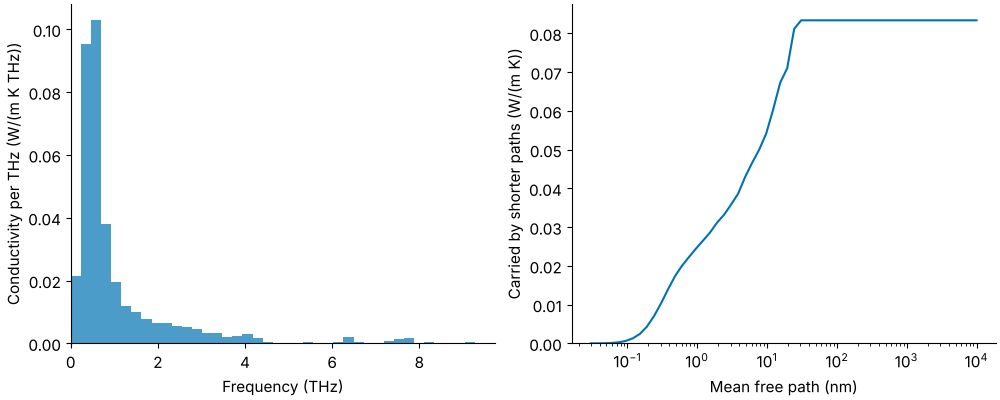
Which phonons of S32 carry the particle part of the conductivity at 300 K, by frequency (left) and accumulated over mean free path (right). Half of it comes from under 0.6 THz, and half from paths shorter than 4.7 nm.

Walls a distance L apart add a rate of about v/L to each mode. This is the mean conductivity with them, taking the terms between branches as unchanged, beside that of an isotopically pure crystal.

| T (K) | Large crystal | L = 10 nm | L = 30 nm | L = 100 nm | L = 1,000 nm | No isotopes |
| --- | --- | --- | --- | --- | --- | --- |
| 100 | 0.393 | 0.259 | 0.304 | 0.349 | 0.387 | 0.395 |
| 300 | 0.283 | 0.255 | 0.268 | 0.277 | 0.282 | 0.284 |
| 600 | 0.256 | 0.247 | 0.252 | 0.254 | 0.256 | 0.256 |

#### Convergence

At 300 K, as means over directions in W/(m K):

| Run | Wave vectors | Range of the constants (Å) | As particles | Between branches | Total |
| --- | --- | --- | --- | --- | --- |
| Main | 216 | 7.03 | 0.083 | 0.200 | 0.283 |
| Coarser mesh | 100 | 7.03 | 0.074 | 0.199 | 0.273 |
| Coarser mesh and shorter range | 100 | 5.76 | 0.075 | 0.198 | 0.273 |

The bar below also uses the test against r²SCAN+rVV10 that was made for the thermal expansion, in which the potential's harmonic forces were 1.01 times DFT's, and its anharmonic ones 1.02 times.

The runs' differences give an error bar on the mean at 300 K. Where the finer mesh gives more, what a mesh misses is taken to go as its spacing. The particle part goes as the harmonic constants to the power 3.5, over the square of the cubic ones, and the coherence roughly as the root of the harmonic ones. Scaling each set to match DFT's forces gives the last two rows.

| Source | Arithmetic | Change (W/(m K)) |
| --- | --- | --- |
| Mesh, carried on to an endless one | (0.283 − 0.273)/(∛(216/100) − 1) | 0.034 |
| Range of the constants | 0.273 − 0.273 | 0.000 |
| The potential against DFT, in the particle part | 0.083 × (1.02²/1.01^3.5 − 1) | 0.000 |
| The potential against DFT, in the coherence | 0.200 × (1/√1.01 − 1) | −0.001 |

The root of the sum of their squares is 0.034 W/(m K).

A finite mesh misses the longest sound waves, and relaxation times treat collisions that keep the crystal momentum as if they resisted the flow. Both tend to make the value too low, and leaving out four-phonon scattering and defects makes it too high.

### The polymorph's values

At 300 K the mean is 0.28 ± 0.03 W/(m K). That bar is the mean's alone, and covers the mesh and the range of the third-order constants, and the potential's difference from DFT. It doesn't cover the harmonic supercell's size, four-phonon scattering, the shift of frequencies with temperature or defects, which may matter more.

At 300 K S32 conducts 0.275, 0.275 and 0.294 W/(m K) along its conventional axes a, b and c. Half of its particle part comes from mean free paths under 4.7 nm, and grains of 30 nm would bring the mean down to 0.268 W/(m K).

The potential has no spins, so magnetic order, its heat capacity and its coupling to the lattice are left out. In S32 51% of the rms force at 300 K isn't harmonic, so its values at that temperature and above are rough. No separate long-range electric term is added to the phonons, so the splitting of longitudinal from transverse optical modes is missing at Γ and rough near it. The values are for a perfect crystal, and assume that the phase survives at each temperature.



Further known sources of error: the mesh of k-points or wave vectors.

## Inelastic neutron scattering of polymorph S32

The phonons here are calculated in the learned interatomic potential that was used for the structure search.

A neutron that creates a phonon loses that phonon's energy, so the scattering at each momentum transfer Q maps the spectrum. For one mode of angular frequency ω and eigenvector e, the strength is |Σ b·exp(−Q·U·Q/2)·(Q·e)/√m|²·(n + 1)·ħ/(2ω). Σ runs over the primitive cell's N atoms, b is the natural element's coherent scattering length in pymatgen's table, U the atom's mean square displacement, m its mass and n the mode's occupation. The dynamical matrix is taken at Q with the atoms' positions in its phases, so e already holds the phase factor through which the atoms interfere. S(Q, E) is the sum of the strengths in an energy bin, averaged over the directions of Q, and divided by N and by the bin's width. Modes under 0.1 THz are left out.

### Polymorph S32

The phonons are the learned potential's, from a supercell of 216 atoms. In each of 40 shells of Q, 0.25 1/Å thick, 100 vectors were drawn at random. The table gives S(Q, E) in thousandths of fm² per meV and atom, averaged over ranges of Q in 1/Å. Empty rows are skipped. Below the optical modes the scattering comes from few of the vectors, and is the least sure. Warming fills the low modes, but its thermal factor also weakens every one-phonon line, so the warm spectrum can lie under the cold one at high energies.

| Energy (meV) | 20 K, Q 0 to 2 | 20 K, Q 2 to 4 | 20 K, Q 4 to 6 | 20 K, Q 6 to 8 | 20 K, Q 8 to 10 | 300 K, Q 2 to 10 |
| --- | --- | --- | --- | --- | --- | --- |
| 0.0 to 1.0 | 3.2 | 20.8 | 69.2 | 94.1 | 197.5 | 406.4 |
| 1.0 to 2.0 | 2.9 | 61.6 | 122.8 | 234.5 | 319.9 | 613.0 |
| 2.0 to 3.0 | 10.5 | 117.9 | 276.9 | 546.6 | 759.7 | 1009.7 |
| 3.0 to 4.0 | 7.3 | 97.4 | 232.9 | 392.2 | 571.4 | 682.5 |
| 4.0 to 5.0 | 10.0 | 105.6 | 257.0 | 448.7 | 668.2 | 638.7 |
| 5.0 to 6.0 | 9.5 | 96.3 | 242.1 | 423.1 | 607.1 | 515.9 |
| 6.0 to 7.0 | 8.7 | 78.7 | 198.7 | 343.6 | 499.4 | 380.0 |
| 7.0 to 8.0 | 9.3 | 80.1 | 202.7 | 354.6 | 536.8 | 365.5 |
| 8.0 to 9.0 | 8.8 | 71.9 | 182.5 | 319.6 | 463.4 | 295.6 |
| 9.0 to 10.0 | 9.3 | 73.7 | 183.6 | 324.8 | 475.9 | 285.2 |
| 10.0 to 11.0 | 7.0 | 57.3 | 141.6 | 253.4 | 374.0 | 207.7 |
| 11.0 to 12.0 | 5.9 | 43.2 | 112.1 | 200.3 | 302.4 | 155.4 |
| 12.0 to 13.0 | 5.5 | 39.5 | 102.6 | 180.9 | 272.4 | 131.9 |
| 13.0 to 14.0 | 5.8 | 44.1 | 112.8 | 198.9 | 291.8 | 142.2 |
| 14.0 to 14.9 | 4.9 | 33.2 | 83.7 | 150.8 | 234.3 | 103.0 |
| 14.9 to 15.9 | 5.5 | 34.0 | 91.9 | 167.4 | 242.9 | 105.6 |
| 15.9 to 16.9 | 4.7 | 28.0 | 74.7 | 135.8 | 198.0 | 80.6 |
| 16.9 to 17.9 | 3.5 | 21.0 | 53.6 | 95.2 | 145.6 | 59.2 |
| 17.9 to 18.9 | 3.1 | 16.6 | 43.5 | 79.1 | 123.9 | 45.1 |
| 18.9 to 19.9 | 0.2 | 1.2 | 2.9 | 5.9 | 8.0 | 3.4 |
| 19.9 to 20.9 | 0.9 | 6.3 | 15.8 | 27.1 | 44.8 | 17.2 |
| 20.9 to 21.9 | 0.7 | 3.6 | 8.3 | 15.9 | 27.2 | 9.3 |
| 21.9 to 22.9 | 2.1 | 11.7 | 30.2 | 58.4 | 83.8 | 28.7 |
| 22.9 to 23.9 | 0.9 | 3.5 | 9.7 | 17.6 | 28.7 | 8.3 |
| 24.9 to 25.9 | 2.4 | 11.2 | 29.7 | 54.8 | 80.8 | 26.8 |
| 25.9 to 26.9 | 2.2 | 8.8 | 26.2 | 49.8 | 73.9 | 21.8 |
| 26.9 to 27.9 | 0.3 | 1.7 | 4.8 | 8.1 | 11.8 | 3.8 |
| 28.9 to 29.9 | 0.1 | 0.3 | 0.6 | 1.7 | 1.5 | 0.6 |
| 29.9 to 30.9 | 2.9 | 13.3 | 35.6 | 66.1 | 99.7 | 29.9 |
| 30.9 to 31.9 | 1.9 | 7.9 | 23.9 | 41.3 | 54.8 | 18.5 |
| 31.9 to 32.9 | 0.6 | 2.7 | 6.6 | 13.0 | 21.2 | 5.8 |
| 32.9 to 33.9 | 0.4 | 1.5 | 5.2 | 9.4 | 12.2 | 3.4 |
| 33.9 to 34.9 | 0.4 | 1.6 | 4.9 | 9.5 | 13.1 | 3.5 |
| 36.9 to 37.9 | 0.4 | 2.2 | 5.5 | 10.8 | 15.3 | 4.6 |
| 37.9 to 38.9 | 0.8 | 4.5 | 10.9 | 20.8 | 32.1 | 9.3 |

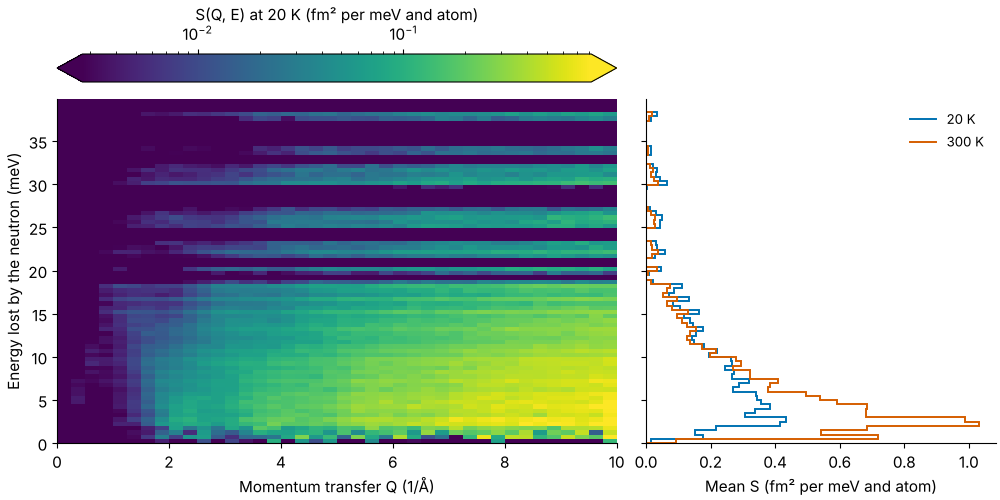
The coherent one-phonon scattering by a powder of S32 at 20 K (left, on a logarithmic scale), and its mean over Q from 2 to 10 1/Å at two temperatures (right). The speckle comes from sampling 100 vectors in each shell of Q.

These are the peaks of the mean spectrum at 20 K. A peak is a bin, 0.50 meV wide, that stands over three combined standard errors above the dip between it and any higher one. The search starts after the first bin that lies wholly above 0.1 THz, and at most the ten highest are listed.

| Energy (meV) | THz | S (fm² per meV and atom) | Standard error of S over ten batches of directions |
| --- | --- | --- | --- |
| 2.7 | 0.66 | 0.4342 | ±0.0108 |
| 4.2 | 1.02 | 0.3833 | ±0.0057 |
| 7.2 | 1.75 | 0.3204 | ±0.0054 |
| 9.2 | 2.23 | 0.2653 | ±0.0034 |
| 10.7 | 2.59 | 0.2190 | ±0.0035 |
| 13.2 | 3.19 | 0.1776 | ±0.0016 |
| 15.2 | 3.67 | 0.1643 | ±0.0018 |
| 16.7 | 4.04 | 0.1340 | ±0.0016 |
| 18.2 | 4.40 | 0.1106 | ±0.0017 |
| 30.1 | 7.29 | 0.0648 | ±0.0013 |

### Limits

As a test, six supercells were drawn from the harmonic phonons' own distribution of displacements, with zero-point motion. This is the rms force that the harmonic constants miss in them, as a share of the whole, at the first of 100, 300 and 600 K where it passes 40%. A large share need not shift an element's mean frequency much.

| T (K) | All atoms of S32 | Mg | Fe | Zn | Br | Ag | Ba |
| --- | --- | --- | --- | --- | --- | --- | --- |
| 300 | 51% | 38% | 31% | 31% | 48% | 50% | 67% |

The bars cover the sampling alone. Incoherent scattering, absorption, scattering by several phonons and the modes' widths are left out, as is which Q and E an instrument can reach. In S32 51% of the rms force at 300 K isn't harmonic, so its values at that temperature and above are rough. No separate long-range electric term is added to the phonons, so the splitting of longitudinal from transverse optical modes is missing at Γ and rough near it. The potential has no spins, and magnetic scattering is left out.

## Powder patterns and thermal motion of polymorph S32

DFT here is VASP in r²SCAN+rVV10.

The phonons here are calculated in the learned interatomic potential that was used for the structure search.

A powder pattern is how a laboratory would recognise the phase. The lines' places follow from the cell by Bragg's law, λ = 2d sin θ, and their strengths from the structure factor F = Σ f·exp(−2π² g·U·g)·exp(2πi g·r), summed over the atoms. Here g is the reciprocal vector of length 1/d, r an atom's place, U its tensor of mean square displacements, and f its scattering strength. For X-rays f starts at the atomic number and falls with sin θ/λ, and for neutrons it's a fixed length, which doesn't grow with the atomic number. Both come from standard tables for neutral, natural atoms. The wavelength is set to λ = 1.5406 Å (copper Kα₁) throughout.

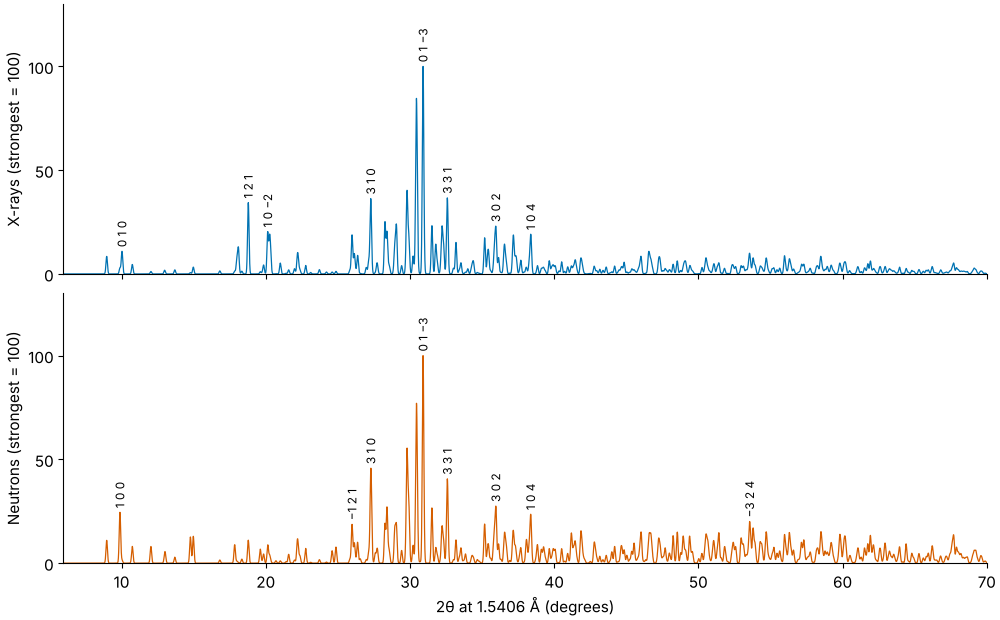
The calculated powder pattern of S32, for X-rays (top) and neutrons (bottom). Lines are given a full width of 0.12°, and some strong peaks are labelled, in the conventional cell of S32, by the reflection that adds the most at their top.

### Polymorph S32

DFT's static cell, in P1, has a = 9.773, b = 9.810 and c = 10.017 Å, with α = 78.5°, β = 87.6° and γ = 65.1°. The thermal strain comes from the learned potential's phonons in twelve strained cells. To first order it is the elastic compliance times Σ E·γ/V, where E is a mode's energy with its zero-point part, γ its Grüneisen tensor and V the volume. At 300 K that gives 0.75%, 0.91% and 0.49% along a, b and c. The cell then has a = 9.847, b = 9.899 and c = 10.066 Å, with α = 78.4°, β = 87.7° and γ = 65.3°, which is 2.3% larger in volume. The fractional coordinates are left as DFT's.

#### Thermal motion

An atom of mass m has U = Σ E·e·e*/(m·ω²), averaged over the mesh's wave vectors and summed over the branches, where E is a mode's energy with its zero-point part and e the atom's part of its eigenvector. These come from the learned potential's harmonic phonons, on a mesh of 8×8×8. A finite mesh misses a little of the longest waves' motion. At 300 K the distinct sites have the following, in Å², with B = 8π²U for the mean.

| Element and Wyckoff letter | x | y | z | Least U | Middle | Greatest | Mean U | B |
| --- | --- | --- | --- | --- | --- | --- | --- | --- |
| Mg a | 0.0053 | 0.5837 | 0.5053 | 0.0168 | 0.0242 | 0.0274 | 0.0228 | 1.80 |
| Fe a | 0.2102 | 0.6943 | 0.7155 | 0.0169 | 0.0212 | 0.0222 | 0.0201 | 1.59 |
| Zn a | 0.1467 | 0.1292 | 0.0594 | 0.0184 | 0.0283 | 0.0351 | 0.0273 | 2.16 |
| Br a | 0.9618 | 0.8541 | 0.5761 | 0.0147 | 0.0265 | 0.0371 | 0.0261 | 2.06 |
| Br a | 0.1091 | 0.7636 | 0.9335 | 0.0182 | 0.0209 | 0.0413 | 0.0268 | 2.11 |
| Br a | 0.0823 | 0.1324 | 0.8342 | 0.0178 | 0.0207 | 0.0268 | 0.0218 | 1.72 |
| Br a | 0.3868 | 0.1579 | 0.0355 | 0.0184 | 0.0220 | 0.0265 | 0.0223 | 1.76 |
| Br a | 0.4259 | 0.4767 | 0.8557 | 0.0153 | 0.0257 | 0.0352 | 0.0254 | 2.01 |
| Br a | 0.5805 | 0.5209 | 0.1936 | 0.0218 | 0.0242 | 0.0412 | 0.0291 | 2.29 |
| Br a | 0.1991 | 0.9329 | 0.2555 | 0.0176 | 0.0338 | 0.0603 | 0.0372 | 2.94 |
| Br a | 0.3332 | 0.8560 | 0.6322 | 0.0184 | 0.0291 | 0.0520 | 0.0332 | 2.62 |
| Br a | 0.5384 | 0.1196 | 0.3957 | 0.0178 | 0.0224 | 0.0293 | 0.0232 | 1.83 |
| Br a | 0.7113 | 0.2211 | 0.6714 | 0.0174 | 0.0234 | 0.0326 | 0.0245 | 1.93 |
| Br a | 0.7303 | 0.6097 | 0.5335 | 0.0180 | 0.0222 | 0.0885 | 0.0429 | 3.39 |
| Br a | 0.0816 | 0.4899 | 0.7655 | 0.0140 | 0.0185 | 0.0251 | 0.0192 | 1.52 |
| Br a | 0.6428 | 0.8201 | 0.8973 | 0.0228 | 0.0328 | 0.0354 | 0.0303 | 2.39 |
| Br a | 0.9523 | 0.7145 | 0.2537 | 0.0161 | 0.0249 | 0.0359 | 0.0257 | 2.03 |
| Br a | 0.7691 | 0.1404 | 0.0781 | 0.0206 | 0.0285 | 0.0346 | 0.0279 | 2.20 |
| Br a | 0.1148 | 0.2977 | 0.4640 | 0.0159 | 0.0229 | 0.0320 | 0.0236 | 1.86 |
| Br a | 0.9883 | 0.3788 | 0.1170 | 0.0159 | 0.0186 | 0.0291 | 0.0212 | 1.67 |
| Br a | 0.3063 | 0.5413 | 0.4998 | 0.0177 | 0.0230 | 0.0245 | 0.0217 | 1.71 |
| Ag a | 0.8196 | 0.9714 | 0.8811 | 0.0352 | 0.0381 | 0.0487 | 0.0407 | 3.21 |
| Ba a | 0.2843 | 0.4520 | 0.1932 | 0.0200 | 0.0228 | 0.0282 | 0.0237 | 1.87 |
| Ba a | 0.3934 | 0.1747 | 0.6973 | 0.0167 | 0.0188 | 0.0372 | 0.0243 | 1.92 |
| Ba a | 0.7609 | 0.4508 | 0.8592 | 0.0155 | 0.0200 | 0.0256 | 0.0204 | 1.61 |
| Ba a | 0.5876 | 0.8366 | 0.2361 | 0.0154 | 0.0221 | 0.0491 | 0.0288 | 2.28 |
| Ba a | 0.8489 | 0.1959 | 0.3678 | 0.0159 | 0.0200 | 0.0396 | 0.0252 | 1.99 |

| T (K) | Mean U of Mg | Mean U of Fe | Mean U of Zn | Mean U of Br | Mean U of Ag | Mean U of Ba |
| --- | --- | --- | --- | --- | --- | --- |
| 0 | 0.0040 | 0.0025 | 0.0029 | 0.0029 | 0.0033 | 0.0022 |
| 100 | 0.0088 | 0.0073 | 0.0096 | 0.0094 | 0.0139 | 0.0084 |
| 200 | 0.0156 | 0.0136 | 0.0184 | 0.0180 | 0.0272 | 0.0164 |
| 300 | 0.0228 | 0.0201 | 0.0273 | 0.0268 | 0.0407 | 0.0245 |
| 400 | 0.0301 | 0.0267 | 0.0363 | 0.0356 | 0.0542 | 0.0326 |
| 600 | 0.0448 | 0.0399 | 0.0543 | 0.0533 | 0.0812 | 0.0488 |
| 900 | 0.0669 | 0.0597 | 0.0813 | 0.0799 | 0.1218 | 0.0731 |

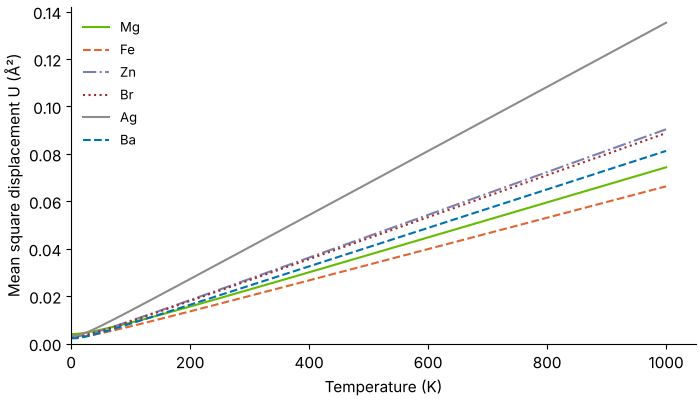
The harmonic mean square displacement along one direction in S32, averaged over directions and over each element's atoms. What remains at 0 K is zero-point motion.

#### The strongest X-ray line, worked through

For 0 1 −3, d = 2.8909 Å, so 2θ = 30.91° and sin θ/λ = 0.1730 per Å. Each element's sum is over its atoms in the calculated cell of 27, and holds their phases and thermal factors.

| Element | f (electrons) | Sum, real part | Imaginary part |
| --- | --- | --- | --- |
| Mg | 9.12 | 0.875 | 0.397 |
| Fe | 20.99 | −0.912 | −0.283 |
| Zn | 25.26 | 0.912 | −0.290 |
| Br | 28.99 | 12.258 | 1.039 |
| Ag | 39.79 | −0.422 | 0.790 |
| Ba | 46.35 | 3.605 | 0.320 |

Adding f times each sum gives |F| = 521.8 electrons. The line's strength is |F|² times the number of equivalent reflections, 2, times the Lorentz and polarisation factor (1 + cos²2θ)/(sin²θ·cos θ) = 25.4. Neutrons have the same form without the factor 1 + cos²2θ.

#### Lines

From 2θ = 3.1° to 70°, 542 distinct reflections reach 1% of the strongest for X-rays or for neutrons. These are the 150 strongest. Reflections that overlap are listed apart.

| h k l | d (Å) | 2θ (°) | Equivalents | X-ray F (electrons) | X-ray strength (strongest = 100) | Neutron F (fm) | Neutron strength (strongest = 100) |
| --- | --- | --- | --- | --- | --- | --- | --- |
| 0 0 1 | 9.8499 | 8.97 | 2 | 53.4 | 13.4 | 12.3 | 16.6 |
| 1 0 0 | 8.9369 | 9.89 | 2 | 33.9 | 4.4 | 20.2 | 36.9 |
| 0 1 0 | 8.8094 | 10.03 | 2 | 67.8 | 17.2 | 4.9 | 2.1 |
| 1 1 0 | 8.2257 | 10.75 | 2 | 47.1 | 7.2 | 12.6 | 12.2 |
| 0 1 1 | 7.3472 | 12.04 | 2 | 26.9 | 1.9 | 14.0 | 12.1 |
| 0 1 −1 | 5.9911 | 14.77 | 2 | 24.1 | 1.0 | 21.5 | 19.0 |
| 1 1 −1 | 5.9107 | 14.98 | 2 | 56.0 | 5.2 | 22.1 | 19.5 |
| −1 1 1 | 4.9665 | 17.85 | 2 | 42.8 | 2.1 | 21.8 | 13.4 |
| 0 0 2 | 4.9249 | 18.00 | 2 | 96.5 | 10.6 | 7.1 | 1.4 |
| 2 1 0 | 4.8962 | 18.10 | 2 | 130.9 | 19.3 | 3.8 | 0.4 |
| 1 2 1 | 4.7187 | 18.79 | 2 | 226.0 | 53.3 | 24.5 | 15.3 |
| 1 1 2 | 4.5207 | 19.62 | 2 | 42.4 | 1.7 | 20.8 | 10.2 |
| 2 0 0 | 4.4685 | 19.85 | 2 | 84.6 | 6.7 | 16.8 | 6.5 |
| 1 0 −2 | 4.4070 | 20.13 | 2 | 183.0 | 30.3 | 17.3 | 6.7 |
| 1 −1 1 | 4.3794 | 20.26 | 2 | 163.4 | 23.9 | 15.2 | 5.1 |
| 0 2 1 | 4.3638 | 20.33 | 2 | 122.9 | 13.4 | 8.6 | 1.6 |
| 1 0 2 | 4.2254 | 21.01 | 2 | 100.1 | 8.3 | 9.0 | 1.7 |
| 2 2 1 | 4.0049 | 22.18 | 2 | 101.2 | 7.6 | 24.0 | 10.6 |
| 2 0 1 | 3.9952 | 22.23 | 2 | 121.1 | 10.8 | 22.8 | 9.6 |
| −1 1 2 | 3.9024 | 22.77 | 2 | 96.2 | 6.5 | 24.7 | 10.7 |
| 2 2 −1 | 3.6155 | 24.60 | 2 | 49.4 | 1.5 | 24.4 | 9.0 |
| 2 1 2 | 3.5776 | 24.87 | 2 | 58.3 | 2.0 | 28.1 | 11.7 |
| −1 2 1 | 3.4268 | 25.98 | 2 | 226.2 | 27.2 | 42.7 | 24.8 |
| 2 2 2 | 3.4061 | 26.14 | 2 | 168.6 | 14.9 | 32.4 | 14.2 |
| −2 1 1 | 3.3787 | 26.36 | 2 | 102.5 | 5.4 | 25.8 | 8.8 |
| 2 1 −2 | 3.3757 | 26.38 | 2 | 133.0 | 9.1 | 22.6 | 6.8 |
| 0 0 3 | 3.2833 | 27.14 | 2 | 141.2 | 9.7 | 24.6 | 7.6 |
| 3 1 0 | 3.2670 | 27.28 | 2 | 326.8 | 51.2 | 64.0 | 50.9 |
| 1 3 1 | 3.2609 | 27.33 | 2 | 142.4 | 9.7 | 46.1 | 26.3 |
| 2 0 2 | 3.2303 | 27.59 | 2 | 40.2 | 0.8 | 23.8 | 6.9 |
| 1 2 −2 | 3.1552 | 28.26 | 2 | 232.6 | 24.1 | 39.1 | 17.8 |
| 3 2 0 | 3.1549 | 28.26 | 2 | 178.2 | 14.1 | 29.9 | 10.4 |
| 2 −1 1 | 3.1395 | 28.41 | 2 | 265.2 | 30.9 | 58.8 | 39.8 |
| 2 3 0 | 3.1267 | 28.52 | 2 | 101.7 | 4.5 | 25.1 | 7.2 |
| 3 1 −1 | 3.0821 | 28.95 | 2 | 209.1 | 18.5 | 45.1 | 22.6 |
| 1 −2 1 | 3.0702 | 29.06 | 2 | 290.3 | 35.3 | 48.4 | 25.8 |
| 1 0 3 | 3.0334 | 29.42 | 2 | 124.7 | 6.3 | 29.3 | 9.2 |
| 1 2 3 | 3.0021 | 29.74 | 2 | 152.0 | 9.2 | 30.2 | 9.6 |
| −1 1 3 | 2.9961 | 29.80 | 2 | 351.7 | 49.1 | 80.9 | 68.9 |
| 1 3 2 | 2.9869 | 29.89 | 2 | 84.9 | 2.8 | 29.3 | 8.9 |
| 0 3 1 | 2.9844 | 29.92 | 2 | 241.6 | 23.0 | 56.4 | 33.2 |
| 2 2 −2 | 2.9553 | 30.22 | 2 | 188.2 | 13.7 | 35.6 | 13.0 |
| 0 3 0 | 2.9365 | 30.42 | 2 | 358.4 | 48.8 | 60.0 | 36.4 |
| 0 2 3 | 2.9323 | 30.46 | 2 | 481.2 | 87.8 | 88.6 | 79.2 |
| 3 2 −1 | 2.9271 | 30.52 | 2 | 231.8 | 20.3 | 45.3 | 20.7 |
| 3 0 −1 | 2.8916 | 30.90 | 2 | 358.7 | 47.3 | 64.4 | 40.8 |
| 0 1 −3 | 2.8909 | 30.91 | 2 | 521.8 | 100.0 | 101.0 | 100.0 |
| 2 3 2 | 2.8864 | 30.96 | 2 | 205.4 | 15.4 | 37.6 | 13.8 |
| 2 3 −1 | 2.8359 | 31.52 | 2 | 323.5 | 36.8 | 65.2 | 40.1 |
| 3 0 1 | 2.8129 | 31.79 | 2 | 252.4 | 22.0 | 34.2 | 10.9 |
| 2 1 3 | 2.8032 | 31.90 | 2 | 150.9 | 7.8 | 24.0 | 5.3 |
| 3 2 2 | 2.7756 | 32.23 | 2 | 312.2 | 32.7 | 52.0 | 24.5 |
| 2 2 3 | 2.7665 | 32.33 | 2 | 246.1 | 20.2 | 40.6 | 14.8 |
| 3 1 2 | 2.7486 | 32.55 | 2 | 163.4 | 8.8 | 37.4 | 12.5 |
| 3 3 1 | 2.7451 | 32.59 | 2 | 383.4 | 48.1 | 70.1 | 43.7 |
| 3 3 0 | 2.7419 | 32.63 | 2 | 123.0 | 4.9 | 36.4 | 11.7 |
| 3 1 −2 | 2.6971 | 33.19 | 2 | 276.1 | 24.0 | 44.3 | 16.9 |
| 0 3 −1 | 2.6699 | 33.54 | 2 | 164.7 | 8.4 | 36.0 | 10.9 |
| −2 2 1 | 2.6459 | 33.85 | 2 | 67.2 | 1.4 | 28.3 | 6.6 |
| 3 3 −1 | 2.5488 | 35.18 | 2 | 300.7 | 25.1 | 57.4 | 25.5 |
| −1 3 1 | 2.5356 | 35.37 | 2 | 187.2 | 9.6 | 31.7 | 7.7 |
| −2 1 3 | 2.5302 | 35.45 | 2 | 232.9 | 14.8 | 37.7 | 10.8 |
| 0 1 4 | 2.5068 | 35.79 | 2 | 119.7 | 3.8 | 36.6 | 10.0 |
| −3 1 1 | 2.5023 | 35.86 | 2 | 157.8 | 6.6 | 37.3 | 10.4 |
| 2 3 3 | 2.5014 | 35.87 | 2 | 199.4 | 10.6 | 25.7 | 4.9 |
| 1 −3 0 | 2.4971 | 35.94 | 2 | 193.7 | 9.9 | 38.9 | 11.2 |
| 3 0 2 | 2.4946 | 35.97 | 2 | 302.5 | 24.2 | 62.1 | 28.5 |
| −2 2 2 | 2.4832 | 36.14 | 2 | 218.0 | 12.4 | 43.5 | 13.9 |
| 1 1 4 | 2.4578 | 36.53 | 2 | 239.1 | 14.6 | 41.1 | 12.2 |
| 2 −2 1 | 2.4541 | 36.59 | 2 | 208.4 | 11.0 | 42.1 | 12.7 |
| 4 2 0 | 2.4481 | 36.68 | 2 | 165.7 | 7.0 | 34.9 | 8.7 |
| 4 1 0 | 2.4203 | 37.12 | 2 | 175.7 | 7.6 | 37.2 | 9.7 |
| 2 4 0 | 2.4166 | 37.18 | 2 | 265.0 | 17.3 | 44.1 | 13.6 |
| −1 3 2 | 2.4159 | 37.19 | 2 | 183.1 | 8.2 | 25.5 | 4.5 |
| 0 2 −3 | 2.4090 | 37.30 | 2 | 166.7 | 6.8 | 20.9 | 3.0 |
| 4 2 1 | 2.4088 | 37.30 | 2 | 99.8 | 2.4 | 33.9 | 8.0 |
| 2 2 −3 | 2.4035 | 37.39 | 2 | 182.4 | 8.1 | 19.2 | 2.5 |
| 3 −1 1 | 2.3849 | 37.69 | 2 | 196.2 | 9.2 | 38.2 | 9.9 |
| 0 2 4 | 2.3629 | 38.05 | 2 | 136.0 | 4.3 | 40.1 | 10.8 |
| 2 4 2 | 2.3594 | 38.11 | 2 | 78.1 | 1.4 | 37.7 | 9.5 |
| 1 0 4 | 2.3443 | 38.37 | 2 | 282.6 | 18.3 | 57.1 | 21.5 |
| 1 4 2 | 2.3419 | 38.41 | 2 | 229.7 | 12.1 | 38.7 | 9.8 |
| 3 4 1 | 2.3165 | 38.84 | 2 | 164.5 | 6.0 | 42.8 | 11.8 |
| 4 3 0 | 2.3016 | 39.11 | 2 | 128.7 | 3.6 | 38.5 | 9.4 |
| 3 1 −3 | 2.2924 | 39.27 | 2 | 134.2 | 3.9 | 41.1 | 10.7 |
| 3 3 3 | 2.2707 | 39.66 | 2 | 203.1 | 8.8 | 40.5 | 10.2 |
| 0 1 −4 | 2.2561 | 39.93 | 2 | 158.5 | 5.3 | 36.6 | 8.2 |
| 0 4 1 | 2.2484 | 40.07 | 2 | 138.9 | 4.0 | 34.4 | 7.2 |
| −2 2 3 | 2.2244 | 40.52 | 2 | 170.8 | 5.9 | 34.1 | 6.9 |
| 2 −2 2 | 2.1897 | 41.19 | 2 | 156.8 | 4.8 | 53.4 | 16.5 |
| 3 2 −3 | 2.1767 | 41.45 | 2 | 204.7 | 8.1 | 47.0 | 12.6 |
| 3 −1 2 | 2.1577 | 41.83 | 2 | 200.7 | 7.6 | 48.8 | 13.4 |
| 3 0 3 | 2.1535 | 41.92 | 2 | 171.9 | 5.6 | 41.8 | 9.8 |
| 1 −1 4 | 2.1122 | 42.78 | 2 | 93.3 | 1.6 | 35.9 | 7.0 |
| 0 3 4 | 2.1088 | 42.85 | 2 | 84.5 | 1.3 | 34.7 | 6.5 |
| 4 4 0 | 2.0564 | 44.00 | 2 | 96.5 | 1.6 | 39.8 | 8.2 |
| −2 3 2 | 2.0476 | 44.20 | 2 | 163.7 | 4.5 | 44.1 | 10.0 |
| 0 4 3 | 2.0289 | 44.62 | 2 | 142.4 | 3.3 | 42.3 | 9.0 |
| −3 2 2 | 2.0254 | 44.71 | 2 | 162.9 | 4.3 | 41.5 | 8.6 |
| 2 4 −2 | 2.0191 | 44.85 | 2 | 181.9 | 5.3 | 36.9 | 6.8 |
| 1 4 −2 | 1.9901 | 45.54 | 2 | 100.1 | 1.6 | 45.2 | 10.0 |
| 3 3 −3 | 1.9702 | 46.03 | 2 | 223.3 | 7.6 | 51.0 | 12.4 |
| 0 0 5 | 1.9700 | 46.04 | 2 | 156.8 | 3.7 | 38.4 | 7.0 |
| 3 1 −4 | 1.9473 | 46.60 | 2 | 207.9 | 6.4 | 48.9 | 11.2 |
| 2 4 4 | 1.9227 | 47.24 | 2 | 212.7 | 6.5 | 53.9 | 13.3 |
| 2 −2 3 | 1.9185 | 47.35 | 2 | 215.7 | 6.7 | 42.2 | 8.1 |
| 3 5 0 | 1.9055 | 47.69 | 2 | 158.4 | 3.5 | 44.0 | 8.7 |
| 2 2 5 | 1.8851 | 48.24 | 2 | 115.4 | 1.8 | 42.1 | 7.8 |
| 1 5 0 | 1.8847 | 48.25 | 2 | 193.2 | 5.1 | 49.1 | 10.6 |
| 0 4 −2 | 1.8740 | 48.54 | 2 | 258.2 | 9.0 | 70.3 | 21.6 |
| 2 1 5 | 1.8655 | 48.78 | 2 | 120.9 | 2.0 | 41.1 | 7.3 |
| 3 2 −4 | 1.8597 | 48.94 | 2 | 166.5 | 3.7 | 64.1 | 17.7 |
| 5 3 2 | 1.8440 | 49.38 | 2 | 142.1 | 2.6 | 52.4 | 11.6 |
| −2 1 5 | 1.8041 | 50.55 | 2 | 189.3 | 4.4 | 50.2 | 10.3 |
| 3 5 3 | 1.8009 | 50.65 | 2 | 180.4 | 4.0 | 55.0 | 12.3 |
| 4 2 4 | 1.7888 | 51.01 | 2 | 138.4 | 2.3 | 40.5 | 6.6 |
| −3 3 1 | 1.7755 | 51.42 | 2 | 248.2 | 7.3 | 71.4 | 20.2 |
| 1 4 −3 | 1.7634 | 51.80 | 2 | 138.4 | 2.2 | 41.1 | 6.6 |
| 3 2 5 | 1.7450 | 52.39 | 2 | 184.7 | 3.9 | 42.1 | 6.8 |
| 5 0 1 | 1.7435 | 52.44 | 2 | 139.2 | 2.2 | 47.4 | 8.6 |
| −3 3 2 | 1.7388 | 52.59 | 2 | 192.3 | 4.2 | 48.2 | 8.8 |
| 4 1 4 | 1.7276 | 52.96 | 2 | 231.8 | 6.0 | 67.1 | 17.0 |
| 4 1 −4 | 1.7246 | 53.06 | 2 | 137.1 | 2.1 | 45.3 | 7.7 |
| −3 2 4 | 1.7100 | 53.55 | 2 | 265.5 | 7.6 | 65.0 | 15.6 |
| 1 −4 2 | 1.7099 | 53.55 | 2 | 201.2 | 4.4 | 44.6 | 7.4 |
| 5 0 −2 | 1.7076 | 53.63 | 2 | 199.9 | 4.3 | 54.2 | 10.9 |
| 4 4 4 | 1.7031 | 53.78 | 2 | 159.6 | 2.7 | 52.1 | 10.0 |
| 3 1 5 | 1.7026 | 53.80 | 2 | 211.7 | 4.8 | 52.7 | 10.2 |
| −4 2 2 | 1.6893 | 54.26 | 2 | 158.6 | 2.6 | 49.7 | 9.0 |
| 4 2 −4 | 1.6878 | 54.31 | 2 | 190.0 | 3.8 | 46.6 | 7.9 |
| 2 2 −5 | 1.6851 | 54.40 | 2 | 185.2 | 3.6 | 50.7 | 9.3 |
| 2 −2 4 | 1.6773 | 54.68 | 2 | 235.4 | 5.7 | 55.2 | 10.9 |
| 3 5 −2 | 1.6747 | 54.77 | 2 | 183.7 | 3.5 | 45.7 | 7.5 |
| 1 5 −2 | 1.6503 | 55.65 | 2 | 190.3 | 3.6 | 43.8 | 6.7 |
| 2 6 1 | 1.6418 | 55.96 | 2 | 224.4 | 4.9 | 50.5 | 8.8 |
| 5 5 2 | 1.6323 | 56.32 | 2 | 166.2 | 2.7 | 48.3 | 8.0 |
| 1 0 −6 | 1.6291 | 56.44 | 2 | 200.7 | 3.9 | 46.4 | 7.3 |
| 3 6 0 | 1.6111 | 57.13 | 2 | 201.4 | 3.8 | 56.5 | 10.7 |
| 6 3 2 | 1.5768 | 58.49 | 2 | 277.8 | 6.8 | 57.8 | 10.8 |
| 0 3 6 | 1.5752 | 58.55 | 2 | 207.5 | 3.8 | 50.1 | 8.1 |
| 4 −2 2 | 1.5697 | 58.78 | 2 | 180.7 | 2.9 | 48.0 | 7.4 |
| 1 4 −4 | 1.5593 | 59.21 | 2 | 217.3 | 4.1 | 49.6 | 7.8 |
| 1 3 −5 | 1.5455 | 59.79 | 2 | 228.9 | 4.4 | 57.3 | 10.2 |
| 4 4 5 | 1.5368 | 60.16 | 2 | 235.7 | 4.6 | 60.2 | 11.2 |
| 6 4 −1 | 1.5356 | 60.21 | 2 | 212.2 | 3.7 | 47.1 | 6.8 |
| 0 6 2 | 1.4922 | 62.16 | 2 | 169.0 | 2.2 | 49.6 | 7.2 |
| 4 5 −3 | 1.4758 | 62.93 | 2 | 191.9 | 2.8 | 55.4 | 8.9 |
| 0 2 −6 | 1.4455 | 64.40 | 2 | 161.2 | 1.9 | 51.4 | 7.4 |
| 5 6 3 | 1.4377 | 64.79 | 2 | 192.3 | 2.6 | 49.5 | 6.8 |
| 5 −1 3 | 1.4103 | 66.21 | 2 | 200.4 | 2.7 | 49.7 | 6.6 |

### Limits

As a test, six supercells were drawn from the harmonic phonons' own distribution of displacements, with zero-point motion. This is the rms force that the harmonic constants miss in them, as a share of the whole, at the first of 100, 300 and 600 K where it passes 40%. A large share need not shift an element's mean frequency much.

| T (K) | All atoms of S32 | Mg | Fe | Zn | Br | Ag | Ba |
| --- | --- | --- | --- | --- | --- | --- | --- |
| 300 | 51% | 38% | 31% | 31% | 48% | 50% | 67% |

Texture, absorption, anomalous scattering and diffuse scattering are left out. The neutron pattern is the nuclei's alone, with no magnetic lines. In S32 51% of the rms force at 300 K isn't harmonic, so its values at that temperature and above are rough. No separate long-range electric term is added to the phonons, so the splitting of longitudinal from transverse optical modes is missing at Γ and rough near it. Fluorescence from Fe would raise the background at this wavelength (copper Kα₁).

## Local structure and the atoms' vibrations of polymorph S32

The phonons here are calculated in the learned interatomic potential that was used for the structure search.

Total scattering and X-ray absorption fine structure see distances between atoms, blurred by vibration. Neighbours tend to move together, so the blur is less than their separate motions would give. For two atoms joined by the unit vector d, the mean square relative displacement is σ² = d·U₁·d + d·U₂·d − 2⟨(d·u₁)(d·u₂)⟩, where U is an atom's own mean square displacement and the last term is summed over all the phonons with their phases.

### Polymorph S32

The phonons are the learned potential's, from a supercell of 216 atoms and a mesh of 8×8×8 wave vectors. Distances are those of its static structure, with no thermal expansion.

#### Near contacts

Each row is a set of contacts that symmetry makes equal, in the first shell of its two elements. Two elements are listed if their shortest distance is within 1.25 times the larger of their nearest-neighbour distances. A shell ends at the widest gap in their distances that begins within 1.35 times the shortest. σ² is in Å². The last column is the share of the two atoms' separate motion at 300 K that their moving together removes.

| Pair | Length (Å) | In the primitive cell | σ² at 20 K | σ² at 100 K | σ² at 200 K | σ² at 300 K | σ² at 450 K | σ² at 600 K | Correlation |
| --- | --- | --- | --- | --- | --- | --- | --- | --- | --- |
| Mg–Br | 2.540 | 1 | 0.0034 | 0.0038 | 0.0051 | 0.0068 | 0.0096 | 0.0125 | 80% |
| Mg–Br | 2.582 | 1 | 0.0039 | 0.0045 | 0.0063 | 0.0086 | 0.0123 | 0.0161 | 81% |
| Mg–Br | 2.608 | 1 | 0.0037 | 0.0045 | 0.0066 | 0.0090 | 0.0130 | 0.0170 | 74% |
| Mg–Br | 2.647 | 1 | 0.0045 | 0.0054 | 0.0080 | 0.0112 | 0.0162 | 0.0213 | 78% |
| Mg–Br | 2.725 | 1 | 0.0051 | 0.0070 | 0.0112 | 0.0160 | 0.0234 | 0.0309 | 69% |
| Mg–Br | 2.792 | 1 | 0.0057 | 0.0091 | 0.0154 | 0.0223 | 0.0328 | 0.0435 | 50% |
| Fe–Br | 2.373 | 1 | 0.0021 | 0.0023 | 0.0032 | 0.0043 | 0.0061 | 0.0080 | 88% |
| Fe–Br | 2.465 | 1 | 0.0025 | 0.0030 | 0.0044 | 0.0061 | 0.0089 | 0.0117 | 85% |
| Fe–Br | 2.495 | 1 | 0.0025 | 0.0031 | 0.0046 | 0.0064 | 0.0093 | 0.0123 | 83% |
| Fe–Br | 2.541 | 1 | 0.0028 | 0.0035 | 0.0055 | 0.0077 | 0.0113 | 0.0149 | 82% |
| Fe–Br | 2.713 | 1 | 0.0036 | 0.0056 | 0.0096 | 0.0138 | 0.0204 | 0.0271 | 59% |
| Fe–Br | 2.741 | 1 | 0.0047 | 0.0087 | 0.0157 | 0.0231 | 0.0343 | 0.0455 | 44% |
| Zn–Br | 2.354 | 1 | 0.0019 | 0.0021 | 0.0029 | 0.0039 | 0.0056 | 0.0073 | 91% |
| Zn–Br | 2.357 | 1 | 0.0019 | 0.0021 | 0.0029 | 0.0039 | 0.0056 | 0.0073 | 90% |
| Zn–Br | 2.452 | 1 | 0.0025 | 0.0029 | 0.0044 | 0.0062 | 0.0089 | 0.0118 | 89% |
| Zn–Br | 2.476 | 1 | 0.0027 | 0.0035 | 0.0054 | 0.0077 | 0.0113 | 0.0149 | 87% |
| Ag–Br | 2.678 | 1 | 0.0030 | 0.0045 | 0.0078 | 0.0113 | 0.0167 | 0.0222 | 84% |
| Ag–Br | 2.693 | 1 | 0.0030 | 0.0048 | 0.0084 | 0.0123 | 0.0182 | 0.0241 | 82% |
| Ag–Br | 2.722 | 1 | 0.0033 | 0.0059 | 0.0105 | 0.0154 | 0.0228 | 0.0303 | 75% |
| Ag–Br | 2.728 | 1 | 0.0034 | 0.0058 | 0.0104 | 0.0152 | 0.0226 | 0.0300 | 80% |
| Ba–Br | 3.162 | 1 | 0.0025 | 0.0038 | 0.0064 | 0.0093 | 0.0138 | 0.0183 | 72% |
| Ba–Br | 3.212 | 1 | 0.0028 | 0.0043 | 0.0074 | 0.0108 | 0.0159 | 0.0211 | 71% |
| Ba–Br | 3.220 | 1 | 0.0030 | 0.0049 | 0.0088 | 0.0128 | 0.0190 | 0.0252 | 72% |
| Ba–Br | 3.224 | 1 | 0.0030 | 0.0050 | 0.0089 | 0.0130 | 0.0192 | 0.0256 | 73% |
| Ba–Br | 3.227 | 1 | 0.0031 | 0.0049 | 0.0087 | 0.0127 | 0.0188 | 0.0249 | 71% |
| Ba–Br | 3.227 | 1 | 0.0027 | 0.0041 | 0.0072 | 0.0104 | 0.0154 | 0.0205 | 69% |
| Ba–Br | 3.238 | 1 | 0.0031 | 0.0052 | 0.0093 | 0.0137 | 0.0203 | 0.0269 | 76% |
| Ba–Br | 3.267 | 1 | 0.0032 | 0.0054 | 0.0096 | 0.0141 | 0.0209 | 0.0278 | 68% |
| Ba–Br | 3.273 | 1 | 0.0032 | 0.0055 | 0.0099 | 0.0145 | 0.0215 | 0.0286 | 63% |
| Ba–Br | 3.278 | 1 | 0.0032 | 0.0058 | 0.0105 | 0.0154 | 0.0229 | 0.0305 | 62% |
| Ba–Br | 3.293 | 1 | 0.0032 | 0.0053 | 0.0096 | 0.0140 | 0.0208 | 0.0276 | 61% |
| Ba–Br | 3.295 | 1 | 0.0034 | 0.0061 | 0.0111 | 0.0163 | 0.0242 | 0.0322 | 66% |
| Ba–Br | 3.296 | 1 | 0.0035 | 0.0062 | 0.0112 | 0.0164 | 0.0244 | 0.0325 | 65% |
| Ba–Br | 3.308 | 1 | 0.0032 | 0.0060 | 0.0108 | 0.0159 | 0.0236 | 0.0314 | 62% |
| Ba–Br | 3.311 | 1 | 0.0034 | 0.0060 | 0.0109 | 0.0161 | 0.0239 | 0.0317 | 67% |
| Ba–Br | 3.315 | 1 | 0.0037 | 0.0069 | 0.0126 | 0.0185 | 0.0276 | 0.0366 | 61% |
| Ba–Br | 3.317 | 1 | 0.0034 | 0.0060 | 0.0109 | 0.0160 | 0.0237 | 0.0315 | 56% |
| Ba–Br | 3.319 | 1 | 0.0035 | 0.0064 | 0.0116 | 0.0171 | 0.0254 | 0.0338 | 61% |
| Ba–Br | 3.320 | 1 | 0.0038 | 0.0071 | 0.0131 | 0.0193 | 0.0288 | 0.0383 | 65% |
| Ba–Br | 3.342 | 1 | 0.0034 | 0.0060 | 0.0108 | 0.0158 | 0.0235 | 0.0313 | 59% |
| Ba–Br | 3.352 | 1 | 0.0034 | 0.0061 | 0.0111 | 0.0164 | 0.0243 | 0.0323 | 56% |
| Ba–Br | 3.369 | 1 | 0.0036 | 0.0070 | 0.0129 | 0.0190 | 0.0283 | 0.0377 | 54% |
| Ba–Br | 3.378 | 1 | 0.0036 | 0.0071 | 0.0130 | 0.0192 | 0.0286 | 0.0380 | 44% |
| Ba–Br | 3.381 | 1 | 0.0035 | 0.0067 | 0.0123 | 0.0181 | 0.0269 | 0.0358 | 53% |
| Ba–Br | 3.384 | 1 | 0.0040 | 0.0079 | 0.0147 | 0.0217 | 0.0323 | 0.0429 | 48% |
| Ba–Br | 3.384 | 1 | 0.0039 | 0.0077 | 0.0142 | 0.0210 | 0.0313 | 0.0416 | 48% |
| Ba–Br | 3.393 | 1 | 0.0038 | 0.0076 | 0.0140 | 0.0207 | 0.0308 | 0.0410 | 49% |
| Ba–Br | 3.393 | 1 | 0.0040 | 0.0081 | 0.0150 | 0.0222 | 0.0331 | 0.0440 | 54% |
| Ba–Br | 3.393 | 1 | 0.0041 | 0.0086 | 0.0160 | 0.0237 | 0.0353 | 0.0470 | 45% |
| Ba–Br | 3.398 | 1 | 0.0040 | 0.0079 | 0.0147 | 0.0218 | 0.0324 | 0.0431 | 54% |
| Ba–Br | 3.405 | 1 | 0.0039 | 0.0082 | 0.0152 | 0.0224 | 0.0334 | 0.0444 | 53% |
| Ba–Br | 3.413 | 1 | 0.0047 | 0.0103 | 0.0195 | 0.0289 | 0.0432 | 0.0575 | 53% |
| Ba–Br | 3.434 | 1 | 0.0048 | 0.0106 | 0.0200 | 0.0297 | 0.0443 | 0.0590 | 45% |
| Ba–Br | 3.458 | 1 | 0.0051 | 0.0121 | 0.0230 | 0.0341 | 0.0509 | 0.0678 | 51% |
| Ba–Br | 3.464 | 1 | 0.0043 | 0.0094 | 0.0176 | 0.0261 | 0.0390 | 0.0519 | 48% |
| Ba–Br | 3.478 | 1 | 0.0047 | 0.0105 | 0.0198 | 0.0294 | 0.0438 | 0.0583 | 44% |
| Ba–Br | 3.513 | 1 | 0.0050 | 0.0119 | 0.0226 | 0.0335 | 0.0501 | 0.0667 | 35% |
| Ba–Br | 3.538 | 1 | 0.0057 | 0.0143 | 0.0275 | 0.0409 | 0.0612 | 0.0815 | 26% |
| Ba–Br | 3.571 | 1 | 0.0055 | 0.0142 | 0.0272 | 0.0404 | 0.0604 | 0.0805 | 20% |
| Ba–Br | 3.583 | 1 | 0.0056 | 0.0156 | 0.0300 | 0.0446 | 0.0667 | 0.0888 | 22% |
| Ba–Br | 3.627 | 1 | 0.0077 | 0.0238 | 0.0464 | 0.0693 | 0.1037 | 0.1382 | 15% |
| Ba–Br | 3.721 | 1 | 0.0075 | 0.0231 | 0.0450 | 0.0671 | 0.1005 | 0.1339 | 3% |
| Ba–Br | 3.744 | 1 | 0.0072 | 0.0212 | 0.0412 | 0.0615 | 0.0921 | 0.1226 | −2% |

Where a shell is narrow, a measurement sees its thermal σ² and the static variance of its lengths added together. By kind, and split at any gap of over 0.2 Å, these are:

| Pair | Contacts in the primitive cell | Mean length (Å) | Static variance (Å²) | Thermal σ² at 20 K (Å²) | At 300 K | Range of lengths (Å) | Range of σ² at 300 K |
| --- | --- | --- | --- | --- | --- | --- | --- |
| Mg–Br | 6 | 2.649 | 0.0074 | 0.0044 | 0.0123 | 2.540 to 2.792 | 0.0068 to 0.0223 |
| Fe–Br | 6 | 2.555 | 0.0174 | 0.0030 | 0.0103 | 2.373 to 2.741 | 0.0043 to 0.0231 |
| Zn–Br | 4 | 2.410 | 0.0030 | 0.0023 | 0.0054 | 2.354 to 2.476 | 0.0039 to 0.0077 |
| Ag–Br | 4 | 2.705 | 0.0004 | 0.0032 | 0.0135 | 2.678 to 2.728 | 0.0113 to 0.0154 |
| Ba–Br | 43 | 3.377 | 0.0171 | 0.0040 | 0.0238 | 3.162 to 3.744 | 0.0093 to 0.0693 |

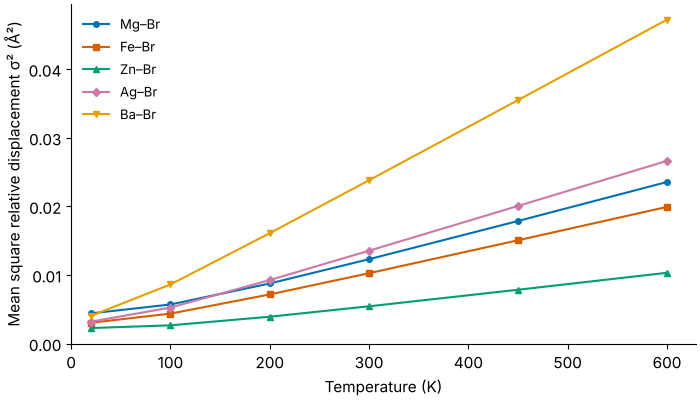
The mean σ² of each kind of near contact in S32. A stiff bond has a small value that rises slowly.

#### Pair distribution

Every pair within 13.5 Å adds a Gaussian of variance σ² at its distance. With ρᵢⱼ(r) the pairs of two elements per Å and per atom, each counted from both of its atoms, ρ the atoms per Å³ and w an element's weight, G(r) = Σ wᵢ·wⱼ·ρᵢⱼ(r)/(⟨w⟩²·r) − 4πr·ρ. Here ρ = 1/31.118. For X-rays w is taken as the atomic number, and for neutrons it is the natural element's scattering length in pymatgen's table. At 300 K, in 1/Å²:

| r (Å) | X-rays | neutrons |
| --- | --- | --- |
| 1.20 | −0.48 | −0.48 |
| 1.30 | −0.52 | −0.52 |
| 1.40 | −0.57 | −0.57 |
| 1.50 | −0.61 | −0.61 |
| 1.60 | −0.65 | −0.65 |
| 1.70 | −0.69 | −0.69 |
| 1.80 | −0.73 | −0.73 |
| 1.90 | −0.77 | −0.77 |
| 2.00 | −0.81 | −0.81 |
| 2.10 | −0.85 | −0.85 |
| 2.20 | −0.87 | −0.86 |
| 2.30 | −0.61 | −0.41 |
| 2.40 | −0.29 | 0.23 |
| 2.50 | −0.30 | 0.38 |
| 2.60 | −0.35 | 0.21 |
| 2.70 | −0.43 | −0.09 |
| 2.80 | −0.69 | −0.50 |
| 2.90 | −0.97 | −0.89 |
| 3.00 | −0.90 | −0.97 |
| 3.10 | −0.13 | −0.54 |
| 3.20 | 1.20 | 0.31 |
| 3.30 | 2.09 | 1.04 |
| 3.40 | 2.04 | 1.31 |
| 3.50 | 1.51 | 1.26 |
| 3.60 | 1.14 | 1.31 |
| 3.70 | 1.04 | 1.44 |
| 3.80 | 0.86 | 1.31 |
| 3.90 | 0.50 | 0.87 |
| 4.00 | 0.10 | 0.34 |
| 4.10 | −0.19 | −0.05 |
| 4.20 | −0.35 | −0.27 |
| 4.30 | −0.44 | −0.37 |
| 4.40 | −0.52 | −0.46 |
| 4.50 | −0.61 | −0.55 |
| 4.60 | −0.71 | −0.63 |
| 4.70 | −0.80 | −0.70 |
| 4.80 | −0.86 | −0.77 |
| 4.90 | −0.82 | −0.75 |
| 5.00 | −0.65 | −0.60 |
| 5.10 | −0.46 | −0.41 |
| 5.20 | −0.32 | −0.27 |
| 5.30 | −0.24 | −0.23 |
| 5.40 | −0.18 | −0.24 |
| 5.50 | −0.10 | −0.27 |
| 5.60 | 0.03 | −0.24 |
| 5.70 | 0.20 | −0.13 |
| 5.80 | 0.34 | 0.00 |
| 5.90 | 0.42 | 0.13 |
| 6.00 | 0.44 | 0.25 |
| 6.10 | 0.45 | 0.32 |
| 6.20 | 0.45 | 0.34 |
| 6.30 | 0.45 | 0.36 |
| 6.40 | 0.50 | 0.39 |
| 6.50 | 0.57 | 0.42 |
| 6.60 | 0.56 | 0.41 |
| 6.70 | 0.45 | 0.34 |
| 6.80 | 0.31 | 0.27 |
| 6.90 | 0.24 | 0.27 |
| 7.00 | 0.25 | 0.33 |
| 7.10 | 0.25 | 0.37 |
| 7.20 | 0.17 | 0.32 |
| 7.30 | −0.03 | 0.17 |
| 7.40 | −0.29 | −0.03 |
| 7.50 | −0.53 | −0.23 |
| 7.60 | −0.69 | −0.36 |
| 7.70 | −0.73 | −0.40 |
| 7.80 | −0.67 | −0.38 |
| 7.90 | −0.56 | −0.36 |
| 8.00 | −0.44 | −0.39 |

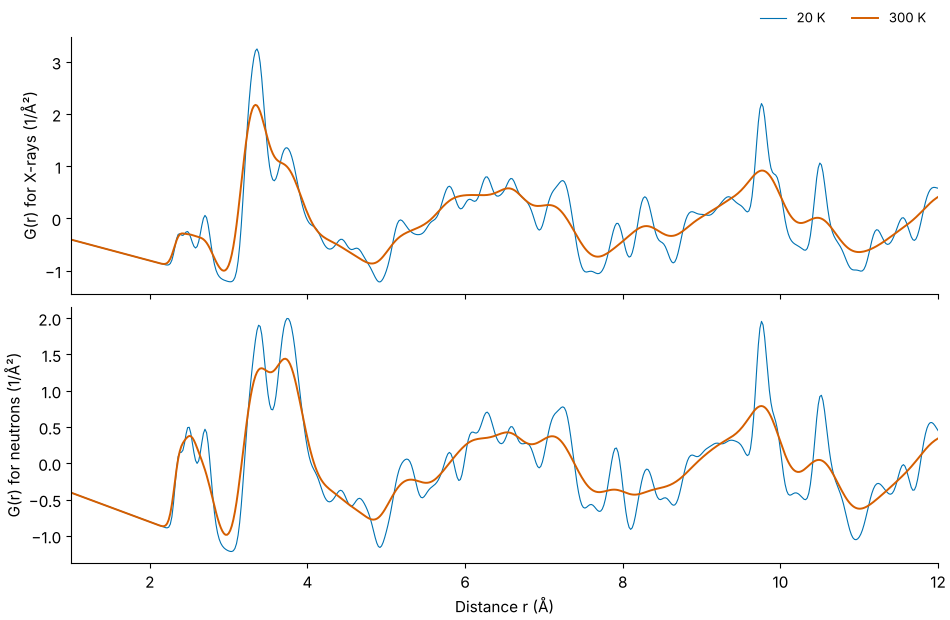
The reduced pair distribution function of S32 at 20 and 300 K, weighted for X-rays and for neutrons. The peaks' widths come from harmonic vibration alone, with no instrument's blur.

#### Kinetic energies and isotopes

An atom's kinetic energy K is half of its share of every mode's energy, and its mean force constant is its mass times its mean square angular frequency. K exceeds the classical 3kT/2 by an amount that, when hot, goes as the force constant over the mass, so among one element's sites the stiffest draws the heavy isotopes most. Modes too soft to count elsewhere are given their classical energy here. For a nominal isotope one unit heavier than the element's mean mass m, whether or not it has one, ln β = (K/kT − 3/2)/(m + 1), to first order in the mass. For the first site below at 300 K that is (43.082/25.852 − 1.5)/(24.30 + 1) = 6.58×10⁻³. Between two phases at equilibrium the difference of their 1000 ln β is the vibrational part of the fractionation, per thousand. In the heaviest elements the nucleus's size matters more.

| Element | Atoms | Nearest neighbour (Å) | K at 20 K (meV) | K at 300 K | K at 600 K | Force constant (N/m) | 1000 ln β at 300 K | At 600 K |
| --- | --- | --- | --- | --- | --- | --- | --- | --- |
| Mg | 1 | 2.540 | 21.678 | 43.082 | 79.752 | 85 | 6.58 | 1.68 |
| Fe | 1 | 2.373 | 16.780 | 41.563 | 78.970 | 126 | 1.90 | 0.48 |
| Zn | 1 | 2.354 | 14.412 | 41.057 | 78.713 | 121 | 1.33 | 0.34 |
| Br | 1 | 2.541 | 9.926 | 39.779 | 78.060 | 64 | 0.48 | 0.12 |
| Br | 1 | 2.465 | 10.558 | 39.950 | 78.147 | 75 | 0.56 | 0.14 |
| Br | 1 | 2.354 | 10.807 | 40.027 | 78.187 | 80 | 0.60 | 0.15 |
| Br | 1 | 2.476 | 10.856 | 39.934 | 78.138 | 74 | 0.55 | 0.14 |
| Br | 1 | 2.495 | 10.313 | 39.888 | 78.115 | 71 | 0.53 | 0.13 |
| Br | 1 | 3.224 | 8.091 | 39.402 | 77.869 | 40 | 0.30 | 0.07 |
| Br | 1 | 2.357 | 8.809 | 39.739 | 78.042 | 62 | 0.46 | 0.12 |
| Br | 1 | 2.373 | 8.832 | 39.707 | 78.026 | 60 | 0.44 | 0.11 |
| Br | 1 | 3.317 | 7.947 | 39.355 | 77.845 | 37 | 0.28 | 0.07 |
| Br | 1 | 2.728 | 9.206 | 39.566 | 77.952 | 50 | 0.38 | 0.09 |
| Br | 1 | 2.582 | 8.518 | 39.557 | 77.948 | 50 | 0.37 | 0.09 |
| Br | 1 | 2.608 | 10.831 | 39.927 | 78.135 | 73 | 0.55 | 0.14 |
| Br | 1 | 2.678 | 7.824 | 39.372 | 77.854 | 38 | 0.28 | 0.07 |
| Br | 1 | 2.540 | 9.520 | 39.707 | 78.024 | 60 | 0.44 | 0.11 |
| Br | 1 | 2.722 | 8.507 | 39.492 | 77.915 | 45 | 0.34 | 0.09 |
| Br | 1 | 2.647 | 9.209 | 39.599 | 77.969 | 52 | 0.39 | 0.10 |
| Br | 1 | 2.452 | 10.833 | 39.933 | 78.137 | 74 | 0.55 | 0.14 |
| Br | 1 | 2.741 | 9.047 | 39.554 | 77.946 | 49 | 0.37 | 0.09 |
| Ag | 1 | 2.678 | 6.770 | 39.260 | 77.798 | 41 | 0.17 | 0.04 |
| Ba | 1 | 3.227 | 6.871 | 39.231 | 77.783 | 50 | 0.13 | 0.03 |
| Ba | 1 | 3.293 | 6.734 | 39.217 | 77.776 | 48 | 0.12 | 0.03 |
| Ba | 1 | 3.162 | 7.608 | 39.345 | 77.841 | 62 | 0.16 | 0.04 |
| Ba | 1 | 3.212 | 7.157 | 39.288 | 77.812 | 56 | 0.14 | 0.04 |
| Ba | 1 | 3.220 | 7.086 | 39.264 | 77.800 | 53 | 0.14 | 0.03 |

### Limits

As a test, six supercells were drawn from the harmonic phonons' own distribution of displacements, with zero-point motion. This is the rms force that the harmonic constants miss in them, as a share of the whole, at the first of 100, 300 and 600 K where it passes 40%. A large share need not shift an element's mean frequency much.

| T (K) | All atoms of S32 | Mg | Fe | Zn | Br | Ag | Ba |
| --- | --- | --- | --- | --- | --- | --- | --- |
| 300 | 51% | 38% | 31% | 31% | 48% | 50% | 67% |

The motion is harmonic, so the peaks are symmetric. These values have no error bar of their own. The potential has no spins, so magnetic order, its heat capacity and its coupling to the lattice are left out. In S32 51% of the rms force at 300 K isn't harmonic, so its values at that temperature and above are rough. No separate long-range electric term is added to the phonons, so the splitting of longitudinal from transverse optical modes is missing at Γ and rough near it.

## Optical properties of Ba5MgZnFeAgBr18 in polymorph S32

It is one ordered structure, in space group P1.

#### Set-up

The cell has 27 atoms, and these vectors in Å, which fix the axes x, y and z and all fractional coordinates: a₁ = (9.7731, 0.0016, 0.0049); a₂ = (4.1250, 8.9010, 0.0101); a₃ = (0.4115, 2.0063, 9.8049). The ground state is that of r²SCAN+rVV10 in VASP, at 600 eV on a 3×3×3 mesh, with 225 valence electrons. A Hubbard U − J of 2.4 eV on the d shell of Fe is added, as calculated in VASP for this composition, chosen within the range tried to match HSE06's moment, and the structure is kept as it was relaxed, without a U and with the relaxation's own spins. The spins are parallel, as in the relaxation, which need not be the lowest order.

```
       N       E                     dE             d eps       ncg     rms          rms(c)
DAV:   1     0.304102611444E+04    0.30410E+04   -0.94120E+04 10140   0.176E+03
DAV:   2     0.258907949126E+03   -0.27821E+04   -0.26868E+04 12600   0.662E+02
DAV:   3    -0.434952160594E+03   -0.69386E+03   -0.66739E+03 15855   0.319E+02
DAV:   4    -0.522973090370E+03   -0.88021E+02   -0.84034E+02 16710   0.146E+02
DAV:   5    -0.530868027668E+03   -0.78949E+01   -0.75352E+01 16365   0.406E+01
DAV:   6    -0.531777782527E+03   -0.90975E+00   -0.87977E+00 16140   0.104E+01    0.219E+01
DAV:   7    -0.468571178557E+03    0.63207E+02   -0.49246E+01 15015   0.854E+01    0.116E+01
DAV:   8    -0.466748139745E+03    0.18230E+01   -0.10217E+01 16470   0.533E+01    0.840E+00
DAV:   9    -0.466523601549E+03    0.22454E+00   -0.19313E+00 15480   0.621E+00    0.748E+00
DAV:  10    -0.466300487517E+03    0.22311E+00   -0.18505E+00 14310   0.141E+01    0.343E+00
DAV:  11    -0.466412881853E+03   -0.11239E+00   -0.58541E-01 16185   0.813E+00    0.191E+00
DAV:  12    -0.466400794045E+03    0.12088E-01   -0.73441E-02 15135   0.319E+00    0.133E+00
DAV:  13    -0.466404970016E+03   -0.41760E-02   -0.32445E-02 14625   0.105E+00    0.573E-01
DAV:  14    -0.466408841605E+03   -0.38716E-02   -0.93780E-03 15240   0.141E+00    0.265E-01
DAV:  15    -0.466409786978E+03   -0.94537E-03   -0.46592E-03 15135   0.652E-01    0.128E-01
DAV:  16    -0.466409642609E+03    0.14437E-03   -0.81778E-04 15660   0.275E-01    0.564E-02
DAV:  17    -0.466409660031E+03   -0.17422E-04   -0.12741E-04 14220   0.563E-02    0.445E-02
DAV:  18    -0.466409669450E+03   -0.94192E-05   -0.57261E-05 11790   0.736E-02    0.174E-02
DAV:  19    -0.466409673234E+03   -0.37838E-05   -0.20294E-05  8790   0.476E-02
   1 F= -.46640967E+03 E0= -.46640967E+03  d E =-.228866E-22  mag=     5.0000
```

Its density was then held while many empty bands were found on other meshes. ε₂ is the sum of the squared dipoles of all the vertical transitions at each energy, integrated by tetrahedra, and ε₁ follows from it by the Kramers–Kronig relation. This treats electrons and holes as independent, so it has no excitons, no local fields and no transitions that need a phonon. These are the optical run's main settings.

```
ENCUT = 600
NBANDS = 357
ISMEAR = -5
SIGMA = 0.03
ISPIN = 2
LDAU = True
LDAUL = -1 2 -1 -1 -1 -1
LDAUU = 0.0 2.4 0.0 0.0 0.0 0.0
METAGGA = R2SCAN
LUSE_VDW = True
BPARAM = 11.95
CPARAM = 0.0093
ICHARG = 11
LOPTICS = True
OMEGAMAX = 120
NEDOS = 12001
CSHIFT = 1e-06
```

#### Convergence

On the 2×2×2 mesh VASP's real part begins with the static tensor:

```
  frequency dependent      REAL DIELECTRIC FUNCTION (independent particle, no local field effects) density-density
     E(ev)        X           Y           Z          XY          YZ          ZX
    0.000000    3.959336    3.936061    3.968852    0.018607   -0.022607   -0.042118
```

On the 3×3×2 mesh VASP's real part begins with the static tensor:

```
  frequency dependent      REAL DIELECTRIC FUNCTION (independent particle, no local field effects) density-density
     E(ev)        X           Y           Z          XY          YZ          ZX
    0.000000    3.956282    3.935082    3.976988    0.021341   -0.021234   -0.044148
```

| Mesh | Distinct points | Bands | Complete to (eV) | Least direct gap (eV) | ε₁(0) along x | Along y | Along z | Mean |
| --- | --- | --- | --- | --- | --- | --- | --- | --- |
| 2×2×2 | 8 | 360 | 22.04 | 1.552 | 3.959 | 3.936 | 3.969 | 3.955 |
| 3×3×2 | 10 | 360 | 22.06 | 1.553 | 3.956 | 3.935 | 3.977 | 3.956 |

A run is complete up to its top band's lowest level, measured from the valence top. VASP rounds the number of bands up to suit its processors, so two meshes can have unlike numbers. The finer mesh is the one used from here on. As a check, the static limit was also summed directly from the dipoles at the mesh's points, as ε = 1 + (8π e²/V) Σ w r²/ΔE, where r² is the squared dipole as a mean over x, y and z, with e² = 14.400 eV Å, V = 852.70 Å³ and w each point's weight with its spins. That gives 3.949, against 3.956 from VASP. Up to 20 eV, where both runs are complete, this sum is 3.892 on the coarser mesh and 3.885 on the finer. The table shows how this sum and the oscillator strengths build up with the transitions' energy.

| Up to (eV) | ε₁(0) so far | Electrons' worth of strength |
| --- | --- | --- |
| 2 | 1.059 | 0.12 |
| 3 | 1.242 | 0.82 |
| 4 | 1.315 | 1.34 |
| 5 | 1.396 | 2.42 |
| 6 | 1.591 | 6.14 |
| 7 | 2.038 | 17.97 |
| 8 | 2.470 | 32.94 |
| 9 | 2.784 | 46.87 |
| 10 | 3.047 | 61.52 |
| 12 | 3.369 | 85.12 |
| 14 | 3.566 | 105.39 |
| 16 | 3.666 | 119.17 |
| 18 | 3.796 | 142.86 |
| 20 | 3.885 | 162.28 |
| 22 | 3.918 | 171.35 |
| 24 | 3.934 | 176.59 |
| 26 | 3.941 | 179.04 |
| 28 | 3.944 | 180.25 |
| 30 | 3.945 | 181.16 |
| all | 3.949 | 185.27 |

A complete set of bands would give about the cell's 225 electrons, so 40 are missing, all in transitions above 22.06 eV. One electron's strength at the energy ΔE adds (4π e² ħ²/mV)/ΔE² = 1.62 eV²/ΔE² to the static permittivity. So the permittivity here is too low, by at most 40 × 1.62/22.06² = 0.13, and by less as far as those transitions lie higher.

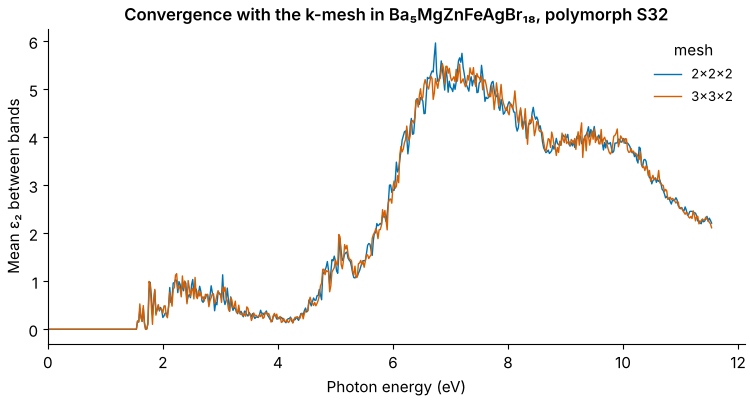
The mean ε₂ of transitions between bands on each k-mesh, as calculated, with no shift and no further smoothing.

#### The gap

The band edges were sought on the finer mesh and in a further run at the held density, at Γ and at the points where the band edges lay without a U. These are VASP's levels in eV round the gap, where the edges and the least direct gap lie.

```
 spin component 1
 k-point     2 :       0.0000    0.0000    0.0000
  band No.  band energies     occupation
    114       0.8671      1.00000
    115       1.1094      1.00000
    116       5.1839      0.00000
    117       5.9099      0.00000
 spin component 2
 k-point     3 :       0.5000    0.5000    0.5000
  band No.  band energies     occupation
    109       0.8994      1.00000
    110       1.0559      1.00000
    111       2.6194      0.00000
    112       2.6663      0.00000
 spin component 2
 k-point     1 :       0.0000    0.3333    0.0000
  band No.  band energies     occupation
    109       0.8729      1.00000
    110       1.0811      1.00000
    111       2.6340      0.00000
    112       2.6825      0.00000
```

So r²SCAN+rVV10+U has the valence top at Γ, spin 1 and the conduction bottom at (0.5, 0.5, 0.5), spin 2, and its gap is 2.6194 − 1.1094 = 1.510 eV. The least direct gap is 1.553 eV, at (0, 0.333, 0), spin 2.

A semilocal functional tends to make gaps too narrow, so the levels were calculated again in the hybrid HSE06, with no U. A gap needs fewer k-points than a spectrum does. It was run at 500 eV on a 2×2×2 mesh, with the points where the band edges lay without a U added at no weight where the mesh lacks them. r²SCAN+U was run first with the same settings and no rVV10, to give the starting orbitals and a gap to compare with.

```
 spin component 1
 k-point     1 :       0.0000    0.0000    0.0000
  band No.  band energies     occupation
    114       0.8796      1.00000
    115       1.1210      1.00000
    116       5.2651      0.00000
    117       5.9629      0.00000
 k-point     2 :       0.5000    0.0000    0.0000
  band No.  band energies     occupation
    114       0.8784      1.00000
    115       1.1130      1.00000
    116       5.8042      0.00000
    117       5.8668      0.00000
 k-point     3 :       0.0000    0.5000    0.0000
  band No.  band energies     occupation
    114       0.8872      1.00000
    115       1.0868      1.00000
    116       5.6631      0.00000
    117       5.9357      0.00000
 k-point     4 :       0.5000    0.5000    0.0000
  band No.  band energies     occupation
    114       0.8718      1.00000
    115       1.1121      1.00000
    116       5.8149      0.00000
    117       5.8439      0.00000
 k-point     5 :       0.0000    0.0000    0.5000
  band No.  band energies     occupation
    114       0.8895      1.00000
    115       1.0896      1.00000
    116       5.7073      0.00000
    117       5.8523      0.00000
 k-point     6 :       0.5000    0.0000    0.5000
  band No.  band energies     occupation
    114       0.8892      1.00000
    115       1.0814      1.00000
    116       5.6954      0.00000
    117       5.8432      0.00000
 k-point     7 :       0.0000    0.5000    0.5000
  band No.  band energies     occupation
    114       0.8800      1.00000
    115       1.0769      1.00000
    116       5.7339      0.00000
    117       5.8372      0.00000
 k-point     8 :       0.5000    0.5000    0.5000
  band No.  band energies     occupation
    114       0.9141      1.00000
    115       1.1049      1.00000
    116       5.7511      0.00000
    117       5.8947      0.00000
 spin component 2
 k-point     1 :       0.0000    0.0000    0.0000
  band No.  band energies     occupation
    109       0.8794      1.00000
    110       1.1007      1.00000
    111       2.6589      0.00000
    112       2.6948      0.00000
 k-point     2 :       0.5000    0.0000    0.0000
  band No.  band energies     occupation
    109       0.8830      1.00000
    110       1.0915      1.00000
    111       2.6636      0.00000
    112       2.6937      0.00000
 k-point     3 :       0.0000    0.5000    0.0000
  band No.  band energies     occupation
    109       0.8822      1.00000
    110       1.0910      1.00000
    111       2.6468      0.00000
    112       2.6977      0.00000
 k-point     4 :       0.5000    0.5000    0.0000
  band No.  band energies     occupation
    109       0.8699      1.00000
    110       1.0954      1.00000
    111       2.6534      0.00000
    112       2.6842      0.00000
 k-point     5 :       0.0000    0.0000    0.5000
  band No.  band energies     occupation
    109       0.8888      1.00000
    110       1.0550      1.00000
    111       2.6586      0.00000
    112       2.6875      0.00000
 k-point     6 :       0.5000    0.0000    0.5000
  band No.  band energies     occupation
    109       0.8896      1.00000
    110       1.0604      1.00000
    111       2.6571      0.00000
    112       2.6885      0.00000
 k-point     7 :       0.0000    0.5000    0.5000
  band No.  band energies     occupation
    109       0.8828      1.00000
    110       1.0729      1.00000
    111       2.6416      0.00000
    112       2.6918      0.00000
 k-point     8 :       0.5000    0.5000    0.5000
  band No.  band energies     occupation
    109       0.9116      1.00000
    110       1.0681      1.00000
    111       2.6348      0.00000
    112       2.6832      0.00000
```

Its gap is 2.6348 − 1.1210 = 1.514 eV, and its least direct gap among these few points 1.556 eV. The hybrid then took these settings and cycles.

```
ENCUT = 500
NBANDS = 135
ISPIN = 2
GGA = PE
LHFCALC = True
HFSCREEN = 0.20787
PRECFOCK = Fast
```

```
       N       E                     dE             d eps       ncg     rms          rms(c)
DAV:   1    -0.120538843532E+03   -0.12054E+03   -0.52223E+00  7050   0.199E+01    0.283E+00
DAV:   2    -0.120590048924E+03   -0.51205E-01   -0.39591E-01  7245   0.375E+00    0.222E+00
DAV:   3    -0.120587552789E+03    0.24961E-02   -0.22265E-02  7710   0.166E+00    0.167E+00
DAV:   4    -0.120585111306E+03    0.24415E-02   -0.95637E-03  7110   0.894E-01    0.124E+00
DAV:   5    -0.120584914529E+03    0.19678E-03   -0.30924E-03  4830   0.472E-01    0.929E-01
DAV:   6    -0.120585173694E+03   -0.25917E-03   -0.23342E-03  4545   0.339E-01    0.698E-01
DAV:   7    -0.120585376232E+03   -0.20254E-03   -0.71269E-04  3795   0.284E-01
   1 F= -.12058538E+03 E0= -.12058538E+03  d E =-.266884E-27  mag=     5.0000
```

These are its levels at every point that was run.

```
 spin component 1
 k-point     1 :       0.0000    0.0000    0.0000
  band No.  band energies     occupation
    114       0.3706      1.00000
    115       0.5414      1.00000
    116       5.3873      0.00000
    117       6.1783      0.00000
 k-point     2 :       0.5000    0.0000    0.0000
  band No.  band energies     occupation
    114       0.3438      1.00000
    115       0.5343      1.00000
    116       6.0306      0.00000
    117       6.1322      0.00000
 k-point     3 :       0.0000    0.5000    0.0000
  band No.  band energies     occupation
    114       0.3252      1.00000
    115       0.4924      1.00000
    116       5.9250      0.00000
    117       6.1685      0.00000
 k-point     4 :       0.5000    0.5000    0.0000
  band No.  band energies     occupation
    114       0.2799      1.00000
    115       0.5219      1.00000
    116       6.0544      0.00000
    117       6.0806      0.00000
 k-point     5 :       0.0000    0.0000    0.5000
  band No.  band energies     occupation
    114       0.3691      1.00000
    115       0.5125      1.00000
    116       5.9435      0.00000
    117       6.0649      0.00000
 k-point     6 :       0.5000    0.0000    0.5000
  band No.  band energies     occupation
    114       0.3361      1.00000
    115       0.5038      1.00000
    116       5.9432      0.00000
    117       6.0662      0.00000
 k-point     7 :       0.0000    0.5000    0.5000
  band No.  band energies     occupation
    114       0.3007      1.00000
    115       0.4883      1.00000
    116       5.9940      0.00000
    117       6.0536      0.00000
 k-point     8 :       0.5000    0.5000    0.5000
  band No.  band energies     occupation
    114       0.3329      1.00000
    115       0.5220      1.00000
    116       5.9786      0.00000
    117       6.1325      0.00000
 spin component 2
 k-point     1 :       0.0000    0.0000    0.0000
  band No.  band energies     occupation
    109       0.3907      1.00000
    110       0.5253      1.00000
    111       2.8560      0.00000
    112       2.8970      0.00000
 k-point     2 :       0.5000    0.0000    0.0000
  band No.  band energies     occupation
    109       0.3463      1.00000
    110       0.5089      1.00000
    111       2.8611      0.00000
    112       2.8906      0.00000
 k-point     3 :       0.0000    0.5000    0.0000
  band No.  band energies     occupation
    109       0.3085      1.00000
    110       0.5046      1.00000
    111       2.8452      0.00000
    112       2.8918      0.00000
 k-point     4 :       0.5000    0.5000    0.0000
  band No.  band energies     occupation
    109       0.3006      1.00000
    110       0.5105      1.00000
    111       2.8510      0.00000
    112       2.8853      0.00000
 k-point     5 :       0.0000    0.0000    0.5000
  band No.  band energies     occupation
    109       0.3692      1.00000
    110       0.4779      1.00000
    111       2.8567      0.00000
    112       2.8881      0.00000
 k-point     6 :       0.5000    0.0000    0.5000
  band No.  band energies     occupation
    109       0.3348      1.00000
    110       0.4778      1.00000
    111       2.8539      0.00000
    112       2.8881      0.00000
 k-point     7 :       0.0000    0.5000    0.5000
  band No.  band energies     occupation
    109       0.3033      1.00000
    110       0.4895      1.00000
    111       2.8410      0.00000
    112       2.8868      0.00000
 k-point     8 :       0.5000    0.5000    0.5000
  band No.  band energies     occupation
    109       0.3331      1.00000
    110       0.4876      1.00000
    111       2.8296      0.00000
    112       2.8855      0.00000
```

The valence top lies at Γ in spin 1 and the conduction bottom at (0.5, 0.5, 0.5) in spin 2, so the gap is 2.8296 − 0.5414 = 2.288 eV. Among these points the least direct gap is 2.331 eV, at Γ. At the same settings the hybrid thus changes the gap by +0.774 eV. Those settings, with no rVV10, a lower cutoff and fewer points, take the gap from r²SCAN+rVV10+U's 1.510 to 1.514 eV, which no error bar here covers. Against the gap of the spectrum's own bands, HSE06's lies 2.2882 − 1.5100 = 0.7782 eV higher. Moving all their empty levels up by that puts their least direct gap at 1.553 + 0.778 = 2.33 eV.

These are the gaps within each spin, from the levels of those two runs.

| Spin | r²SCAN+U (eV) | HSE06 (eV) | Change |
| --- | --- | --- | --- |
| 1 | 4.144 | 4.846 | +0.702 |
| 2 | 1.534 | 2.304 | +0.770 |

For an error bar both were run again on a 1×1×1 mesh. First r²SCAN+U, then HSE06:

```
 spin component 1
 k-point     1 :       0.0000    0.0000    0.0000
  band No.  band energies     occupation
    114       0.8801      1.00000
    115       1.1258      1.00000
    116       5.2685      0.00000
    117       5.9698      0.00000
 spin component 2
 k-point     2 :       0.5000    0.5000    0.5000
  band No.  band energies     occupation
    109       0.9136      1.00000
    110       1.0722      1.00000
    111       2.6184      0.00000
    112       2.7131      0.00000
```

```
 spin component 1
 k-point     2 :       0.5000    0.5000    0.5000
  band No.  band energies     occupation
    114       0.3475      1.00000
    115       0.5360      1.00000
    116       5.9765      0.00000
    117       6.1323      0.00000
 spin component 2
 k-point     2 :       0.5000    0.5000    0.5000
  band No.  band energies     occupation
    109       0.3495      1.00000
    110       0.5048      1.00000
    111       2.8177      0.00000
    112       2.9216      0.00000
```

Here the gaps are 2.6184 − 1.1258 = 1.493 eV and 2.8177 − 0.5360 = 2.282 eV, so the hybrid's change is +0.789 eV. HSE06's gaps on the two meshes differ by |2.2882 − 2.2817| = 0.0065 eV.

Heavy atoms' orbitals make up part of the band edges, so r²SCAN+U was also run with spinors and spin–orbit coupling, self-consistently on a 2×2×2 mesh with the points where the band edges lay without a U added, and with the spins along z. Without the coupling it gave edges that are already printed above. These are the edges with it, where each level holds one electron.

```
 k-point     1 :       0.0000    0.0000    0.0000
  band No.  band energies     occupation
    222       0.9409      1.00000
    223       0.9516      1.00000
    224       1.1324      1.00000
    225       1.1547      1.00000
    226       2.6464      0.00000
    227       2.7225      0.00000
    228       2.7494      0.00000
    229       2.8599      0.00000
 k-point     8 :       0.5000    0.5000    0.5000
  band No.  band energies     occupation
    222       0.9406      1.00000
    223       0.9457      1.00000
    224       1.0950      1.00000
    225       1.1313      1.00000
    226       2.6289      0.00000
    227       2.7022      0.00000
    228       2.7593      0.00000
    229       2.8606      0.00000
```

The gap goes from 2.6348 − 1.1210 = 1.514 eV to 2.6289 − 1.1547 = 1.474 eV, a change of -0.040 eV. Added to HSE06's gap, that gives 2.25 eV. The spectrum below leaves the coupling out.

#### Which transitions are allowed

A transition's oscillator strength along an axis is f = ΔE |r|² / (ħ²/2m), with r the dipole between its two states, read from VASP's file WAVEDER. It is added up over degenerate levels, for one spin. ħ²/2m is 3.810 eV Å². Here and below, physical constants are CODATA's. V1 is the highest filled band and C1 the lowest empty one. Here a transition counts as allowed if f reaches 0.05 along some axis, as forbidden if it stays under 0.001, and as weak in between. These are the lowest at the points of the further run, among those from at most the 11 highest filled bands to at most the 7 lowest empty ones, with r²SCAN+rVV10+U's own energies.

At (0, 0.333, 0):

| ΔE (eV) | Spin | From | To | r² along x, y, z (Å²) | f along x | f along y | f along z | Kind |
| --- | --- | --- | --- | --- | --- | --- | --- | --- |
| 1.553 | 2 | V1 (Br p 52% and Ag d 45%) | C1 (Fe d 89%) | 0.0027, 0.0061, 0.0008 | 0.0011 | 0.0025 | 0.0003 | weak |
| 1.601 | 2 | V1 (Br p 52% and Ag d 45%) | C2 (Fe d 91%) | 0.0163, 0.0082, 0.0255 | 0.0069 | 0.0034 | 0.0107 | weak |
| 1.642 | 2 | V1 (Br p 52% and Ag d 45%) | C3 (Fe d 91%) | 0.0087, 0.0338, 0.0211 | 0.0037 | 0.0146 | 0.0091 | weak |
| 1.757 | 2 | V1 (Br p 52% and Ag d 45%) | C4 (Fe d 75% and Br p 21%) | 0.0085, 0.0615, 0.0194 | 0.0039 | 0.0284 | 0.0089 | weak |
| 1.761 | 2 | V2 (Br p 55% and Ag d 42%) | C1 (Fe d 89%) | 0.0273, 0.0018, 0.0200 | 0.0126 | 0.0008 | 0.0092 | weak |
| 1.810 | 2 | V2 (Br p 55% and Ag d 42%) | C2 (Fe d 91%) | 0.0033, 0.0080, 0.0052 | 0.0016 | 0.0038 | 0.0025 | weak |
| 1.850 | 2 | V2 (Br p 55% and Ag d 42%) | C3 (Fe d 91%) | 0.0750, 0.0021, 0.0034 | 0.0364 | 0.0010 | 0.0016 | weak |
| 1.915 | 2 | V1 (Br p 52% and Ag d 45%) | C5 (Fe d 75% and Br p 22%) | 0.0167, 0.0052, 0.0078 | 0.0084 | 0.0026 | 0.0039 | weak |
| 1.931 | 2 | V3 (Br p 64% and Ag d 33%) | C1 (Fe d 89%) | 0.0107, 0.0150, 0.0061 | 0.0054 | 0.0076 | 0.0031 | weak |
| 1.965 | 2 | V2 (Br p 55% and Ag d 42%) | C4 (Fe d 75% and Br p 21%) | 0.0054, 0.0071, 0.0033 | 0.0028 | 0.0036 | 0.0017 | weak |
| 1.979 | 2 | V3 (Br p 64% and Ag d 33%) | C2 (Fe d 91%) | 0.0032, 0.0318, 0.0002 | 0.0017 | 0.0165 | 0.0001 | weak |
| 1.992 | 2 | V4 (Br p 84% and Ag d 12%) | C1 (Fe d 89%) | 0.0351, 0.0185, 0.0363 | 0.0184 | 0.0097 | 0.0190 | weak |

At Γ:

| ΔE (eV) | Spin | From | To | r² along x, y, z (Å²) | f along x | f along y | f along z | Kind |
| --- | --- | --- | --- | --- | --- | --- | --- | --- |
| 1.554 | 2 | V1 (Br p 53% and Ag d 44%) | C1 (Fe d 89%) | 0.0000, 0.0169, 0.0009 | 0.0000 | 0.0069 | 0.0004 | weak |
| 1.589 | 2 | V1 (Br p 53% and Ag d 44%) | C2 (Fe d 91%) | 0.0127, 0.0285, 0.0369 | 0.0053 | 0.0119 | 0.0154 | weak |
| 1.632 | 2 | V1 (Br p 53% and Ag d 44%) | C3 (Fe d 90%) | 0.0059, 0.0006, 0.0155 | 0.0025 | 0.0003 | 0.0066 | weak |
| 1.758 | 2 | V1 (Br p 53% and Ag d 44%) | C4 (Fe d 74% and Br p 22%) | 0.0208, 0.0209, 0.0872 | 0.0096 | 0.0096 | 0.0402 | weak |
| 1.774 | 2 | V2 (Br p 70% and Ag d 27%) | C1 (Fe d 89%) | 0.0267, 0.0336, 0.0196 | 0.0124 | 0.0156 | 0.0091 | weak |
| 1.785 | 2 | V3 (Br p 55% and Ag d 42%) | C1 (Fe d 89%) | 0.0282, 0.0167, 0.0270 | 0.0132 | 0.0078 | 0.0127 | weak |
| 1.810 | 2 | V2 (Br p 70% and Ag d 27%) | C2 (Fe d 91%) | 0.0183, 0.1551, 0.0003 | 0.0087 | 0.0737 | 0.0001 | allowed |
| 1.821 | 2 | V3 (Br p 55% and Ag d 42%) | C2 (Fe d 91%) | 0.0009, 0.0015, 0.0165 | 0.0004 | 0.0007 | 0.0079 | weak |
| 1.852 | 2 | V2 (Br p 70% and Ag d 27%) | C3 (Fe d 90%) | 0.0903, 0.0046, 0.0300 | 0.0439 | 0.0022 | 0.0146 | weak |
| 1.863 | 2 | V3 (Br p 55% and Ag d 42%) | C3 (Fe d 90%) | 0.0373, 0.0201, 0.0069 | 0.0182 | 0.0098 | 0.0034 | weak |
| 1.882 | 2 | V4 (Br p 87% and Ag d 10%) | C1 (Fe d 89%) | 0.0046, 0.0002, 0.0368 | 0.0023 | 0.0001 | 0.0182 | weak |
| 1.905 | 2 | V1 (Br p 53% and Ag d 44%) | C5 (Fe d 75% and Br p 22%) | 0.0250, 0.0001, 0.0056 | 0.0125 | 0.0001 | 0.0028 | weak |

At (0.5, 0.5, 0.5):

| ΔE (eV) | Spin | From | To | r² along x, y, z (Å²) | f along x | f along y | f along z | Kind |
| --- | --- | --- | --- | --- | --- | --- | --- | --- |
| 1.564 | 2 | V1 (Br p 52% and Ag d 44%) | C1 (Fe d 90%) | 0.0467, 0.0055, 0.0364 | 0.0192 | 0.0023 | 0.0149 | weak |
| 1.610 | 2 | V1 (Br p 52% and Ag d 44%) | C2 (Fe d 91%) | 0.0110, 0.0216, 0.0164 | 0.0046 | 0.0091 | 0.0069 | weak |
| 1.673 | 2 | V1 (Br p 52% and Ag d 44%) | C3 (Fe d 90%) | 0.0000, 0.0477, 0.0206 | 0.0000 | 0.0209 | 0.0090 | weak |
| 1.720 | 2 | V2 (Br p 54% and Ag d 43%) | C1 (Fe d 90%) | 0.1265, 0.0000, 0.0355 | 0.0571 | 0.0000 | 0.0160 | allowed |
| 1.767 | 2 | V2 (Br p 54% and Ag d 43%) | C2 (Fe d 91%) | 0.0218, 0.0217, 0.0000 | 0.0101 | 0.0101 | 0.0000 | weak |
| 1.792 | 2 | V1 (Br p 52% and Ag d 44%) | C4 (Fe d 75% and Br p 21%) | 0.0014, 0.0368, 0.0597 | 0.0006 | 0.0173 | 0.0281 | weak |
| 1.829 | 2 | V2 (Br p 54% and Ag d 43%) | C3 (Fe d 90%) | 0.0000, 0.0855, 0.0004 | 0.0000 | 0.0410 | 0.0002 | weak |
| 1.834 | 2 | V3 (Br p 62% and Ag d 36%) | C1 (Fe d 90%) | 0.0033, 0.0085, 0.0034 | 0.0016 | 0.0041 | 0.0016 | weak |
| 1.881 | 2 | V3 (Br p 62% and Ag d 36%) | C2 (Fe d 91%) | 0.0430, 0.1315, 0.0127 | 0.0213 | 0.0649 | 0.0063 | allowed |
| 1.919 | 2 | V1 (Br p 52% and Ag d 44%) | C5 (Fe d 75% and Br p 22%) | 0.0005, 0.0462, 0.0016 | 0.0002 | 0.0232 | 0.0008 | weak |
| 1.944 | 2 | V3 (Br p 62% and Ag d 36%) | C3 (Fe d 90%) | 0.0268, 0.0333, 0.0116 | 0.0137 | 0.0170 | 0.0059 | weak |
| 1.949 | 2 | V2 (Br p 54% and Ag d 43%) | C4 (Fe d 75% and Br p 21%) | 0.0101, 0.0030, 0.0000 | 0.0052 | 0.0015 | 0.0000 | weak |

The lowest transition, at (0, 0.333, 0), goes from Br p 52% and Ag d 45% to Fe d 89%. It is weak, with f = 0.002 along y. The lowest allowed one at the points listed lies 0.167 eV higher, at (0.5, 0.5, 0.5).

#### The spectrum

These are rows of VASP's imaginary part, every 0.1 eV and then every 0.5, on the 3×3×2 mesh, from just under the gap, before any shift.

```
  frequency dependent IMAGINARY DIELECTRIC FUNCTION (independent particle, no local field effects) density-density
     E(ev)      X         Y         Z        XY        YZ        ZX
    1.300000    0.000000    0.000000    0.000000    0.000000    0.000000    0.000000
    1.400000    0.000000    0.000000    0.000000    0.000000    0.000000    0.000000
    1.500000    0.000000    0.000000    0.000000    0.000000    0.000000    0.000000
    1.600000    0.457625    0.684081    0.786880   -0.510556    0.627779   -0.545106
    1.700000    0.000000    0.000000    0.000000    0.000000    0.000000    0.000000
    1.800000    1.095817    1.023048    0.085290   -0.436016    0.109091   -0.058596
    1.900000    0.383521    0.637310    0.258409   -0.120143    0.091716   -0.138740
    2.000000    0.309134    0.288222    0.465644   -0.068227    0.155239   -0.248072
    2.100000    0.405543    0.750854    0.179501    0.237366   -0.187594    0.001278
    2.200000    0.985841    0.947219    0.332861    0.654243   -0.026097   -0.096968
    2.300000    0.865844    1.294307    0.507371    0.596967   -0.363804   -0.289325
    2.400000    0.676815    0.567206    0.740409   -0.025469   -0.073803   -0.101053
    2.500000    0.636761    0.718993    1.075219   -0.039569   -0.099225    0.178452
    2.600000    0.955958    0.463087    0.545441    0.052508   -0.037061    0.224310
    2.700000    1.025986    0.435543    0.730864   -0.057777   -0.166206    0.365169
    2.800000    0.423561    0.372634    0.544419    0.013127   -0.065290   -0.029490
    2.900000    0.504545    0.482147    0.608264    0.003283   -0.080283   -0.003847
    3.000000    0.840382    0.839847    0.774015   -0.093465   -0.042249   -0.014869
    3.100000    0.765397    0.371223    0.641126   -0.093954   -0.028597   -0.030980
    3.200000    0.447439    0.564882    0.723487   -0.119042   -0.167540    0.146198
    3.300000    0.238597    0.273862    0.478163   -0.045672    0.074522   -0.003137
    3.400000    0.234974    0.291152    0.204498   -0.046038   -0.064905    0.015976
    3.500000    0.271685    0.298181    0.283847    0.011759   -0.156051    0.011946
    3.600000    0.261865    0.251897    0.293661    0.024890   -0.045741    0.036878
    3.700000    0.274112    0.240588    0.292885   -0.001193   -0.009099    0.028392
    3.800000    0.345328    0.355593    0.337490    0.018158    0.019416    0.031016
    3.900000    0.141155    0.150845    0.269922   -0.020547    0.096431   -0.010349
    4.000000    0.229008    0.150645    0.195086    0.022298    0.009715    0.041577
    4.100000    0.250802    0.242669    0.241038    0.008123   -0.022680    0.064934
    4.200000    0.124398    0.189057    0.153297   -0.013819    0.015937    0.013705
    4.300000    0.185297    0.307137    0.265718   -0.050267   -0.070323    0.053371
    4.400000    0.290981    0.311321    0.274723   -0.049683   -0.009679   -0.051839
    4.500000    0.367265    0.406380    0.483504   -0.130859   -0.024930   -0.036136
    4.600000    0.535870    0.440760    0.715383   -0.086853    0.081356   -0.177171
    4.700000    0.687234    0.723736    0.519407    0.315899    0.068611    0.083937
    4.800000    1.415105    1.475974    0.952340    0.490239    0.396464    0.204403
    4.900000    0.766990    0.827386    0.521149    0.025405   -0.194942   -0.048073
    5.000000    1.997018    1.171335    1.331094    0.536847    0.018487    0.125658
    5.100000    1.315917    1.418221    1.237112    0.394177   -0.248289    0.019720
    5.200000    1.288058    2.361964    1.663882    0.395399   -0.444768   -0.071179
    5.300000    0.681291    1.498507    1.227806   -0.128826    0.016349    0.035619
    5.400000    1.356206    1.284730    1.597484   -0.139467    0.020518    0.248007
    5.500000    1.113005    1.324945    1.207035   -0.016307    0.051935    0.040626
    5.600000    1.321282    1.698612    1.527368   -0.118797    0.214639   -0.046356
    5.700000    1.672775    2.226390    2.402419    0.021759    0.055770    0.062737
    5.800000    1.824159    2.440704    2.131408   -0.013973   -0.179779   -0.002176
    5.900000    1.924200    2.081486    2.137120   -0.186155    0.258788   -0.055563
    6.000000    2.649938    3.344304    2.814798   -0.299589    0.208239   -0.213078
    6.100000    2.933815    2.913860    3.091616    0.028682    0.026762   -0.310942
    6.200000    3.724814    3.668260    4.390821    0.064080   -0.024405    0.269057
    6.300000    3.710472    3.975730    4.393586   -0.003890    0.129097    0.332816
    6.400000    4.197396    4.801660    5.484079    0.174510    0.495915   -0.004058
    6.500000    4.592610    4.405128    5.309249   -0.037092   -0.221870    0.049260
    6.600000    5.062343    4.937099    5.209860   -0.098261   -0.049844    0.039096
    6.700000    4.617457    4.429892    5.039446    0.104229   -0.357379    0.089127
    6.800000    4.931122    5.178817    5.609891   -0.129915   -0.128384    0.017712
    6.900000    5.060778    4.874046    5.057155    0.029649   -0.297860    0.239370
    7.000000    5.586965    4.764137    5.572228    0.013026   -0.385928   -0.007770
    7.100000    5.896382    5.148506    5.810730   -0.049581   -0.477280    0.128317
    7.200000    5.146299    4.972835    5.536980   -0.100342   -0.034959    0.406585
    7.300000    5.738198    4.944219    5.365472    0.164205   -0.311640    0.108400
    7.400000    5.723833    5.206111    5.586558   -0.236106   -0.630850    0.176876
    7.500000    5.932048    4.818576    5.294657   -0.122550   -0.485479    0.142470
    7.600000    5.573568    4.608408    5.206755    0.041351   -0.169860    0.252434
    7.700000    4.983697    4.673336    4.757721   -0.081811   -0.409127   -0.104097
    7.800000    5.500761    4.954090    5.176228   -0.438275   -0.288759    0.007103
    7.900000    5.052413    4.511998    4.953321   -0.359829   -0.015614    0.260316
    8.000000    5.134547    4.099407    4.338942   -0.271797   -0.085628    0.034486
    8.100000    4.865892    4.387096    4.690692    0.037511   -0.077365   -0.187297
    8.200000    4.812102    4.133524    4.478923   -0.115370   -0.311732   -0.052512
    8.300000    4.534357    4.741502    4.831693    0.003722   -0.208391    0.171163
    8.400000    4.479552    3.969062    4.372994   -0.073083   -0.236482   -0.235047
    8.500000    4.502014    4.221273    4.517920   -0.141255   -0.097517    0.120096
    8.600000    4.500393    3.781261    4.170810    0.088898    0.154713    0.108668
    8.700000    4.301852    3.635426    3.964894    0.031935   -0.130267    0.085654
    8.800000    4.064498    3.577094    4.018992   -0.098330    0.201207    0.077073
    8.900000    4.146739    4.219677    3.879933    0.038615    0.104945    0.332355
    9.000000    4.074689    4.179639    4.132554    0.057170    0.268114    0.066274
    9.100000    4.242356    3.958780    3.716382    0.106744    0.002411    0.129135
    9.200000    3.972321    3.840573    3.958540   -0.079645   -0.014716    0.219871
    9.300000    3.270044    3.423265    3.794441   -0.156775   -0.126186    0.138784
    9.400000    3.983037    3.811115    4.252482    0.252411    0.108578    0.000769
    9.500000    4.335512    4.056052    4.266066    0.091656    0.080271    0.034691
    9.600000    3.978840    3.674850    3.724186    0.214360    0.032846    0.071529
    9.700000    4.045864    3.727165    4.094676   -0.126616    0.174900    0.014008
    9.800000    3.599468    3.507986    3.867233   -0.276032   -0.047709   -0.066756
    9.900000    4.233930    4.314002    4.130804   -0.044495   -0.128815    0.028996
   10.000000    3.850953    4.032384    3.970283    0.065721   -0.002911    0.009715
   10.100000    3.729111    3.662550    3.855993    0.047612   -0.093455    0.091112
   10.200000    3.716147    3.661406    3.609026   -0.026651    0.020078   -0.026920
   10.300000    3.818451    3.555298    3.701711   -0.023075   -0.191118   -0.092956
   10.400000    3.421629    3.483126    3.450572   -0.118230   -0.219766   -0.144658
   10.500000    3.283493    3.141971    3.242443    0.098891   -0.080528   -0.031168
   10.600000    2.932030    3.423766    3.001339    0.072140    0.006117    0.113406
   10.700000    3.000960    3.209315    2.954630    0.062885   -0.105070    0.093737
   10.800000    2.634798    2.768968    2.745061   -0.080974   -0.016637    0.039422
   10.900000    2.671892    2.722336    2.668726    0.002028    0.095288    0.076392
   11.000000    2.600724    2.553068    2.465274   -0.007779   -0.020005    0.065683
   11.100000    2.544345    2.389601    2.383699   -0.102334   -0.036762    0.026115
   11.200000    2.282754    2.236440    2.314715    0.071957    0.098403   -0.033404
   11.300000    2.402739    2.478275    2.370813    0.101550    0.011809   -0.053279
   11.400000    2.296992    2.310615    2.208734    0.121607    0.081328    0.028778
   11.500000    2.055976    2.387324    2.208828    0.069018    0.057586    0.011180
   12.000000    2.029284    2.354395    2.187487    0.086852    0.085363    0.123563
   12.500000    2.328667    2.309535    2.275740    0.057603    0.020234    0.004215
   13.000000    2.075766    2.097808    2.024826   -0.044396    0.050422   -0.026159
   13.500000    1.905673    1.811109    1.708861   -0.104763    0.003736    0.030543
   14.000000    1.478809    1.508054    1.572019    0.016948    0.054031   -0.019544
   14.500000    1.343278    1.263293    1.357378   -0.029237    0.028803    0.001561
   15.000000    1.146655    1.142589    1.103378    0.011319   -0.079870    0.010592
   15.500000    1.070880    1.086840    1.060365   -0.005888   -0.007609   -0.042262
   16.000000    0.967177    0.953337    0.962682    0.058414   -0.008431    0.008116
   16.500000    1.169893    1.144289    1.094878   -0.034719   -0.020521   -0.004915
   17.000000    1.785618    2.093909    1.860183    0.116204    0.179050    0.152918
   17.500000    2.473902    2.562939    2.537375   -0.100099   -0.009155   -0.275460
   18.000000    2.290958    2.133204    2.266934    0.000570    0.002854   -0.087234
   18.500000    1.671886    1.920214    1.961253    0.095236    0.001029    0.061085
   19.000000    1.226499    1.117304    1.091283    0.072662   -0.088303    0.071806
   19.500000    0.929582    0.845459    0.873447   -0.016747   -0.008651   -0.015274
   20.000000    0.797861    0.736369    0.805038    0.001002    0.000154    0.009589
   20.500000    0.641797    0.613483    0.642523   -0.018188    0.008236    0.013356
   21.000000    0.555165    0.550035    0.555399   -0.010080   -0.020972    0.010876
   21.500000    0.507388    0.459136    0.481989   -0.002259    0.025599    0.009253
   22.000000    0.391853    0.406279    0.381265    0.005987    0.012781    0.021237
```

Every transition under 30 eV was moved up by the 0.778 eV that brings the gap to HSE06's, with its dipole kept, and ε₁ was found again. That takes the mean static permittivity from 3.96 to 3.66, with principal values from 3.63 to 3.71.

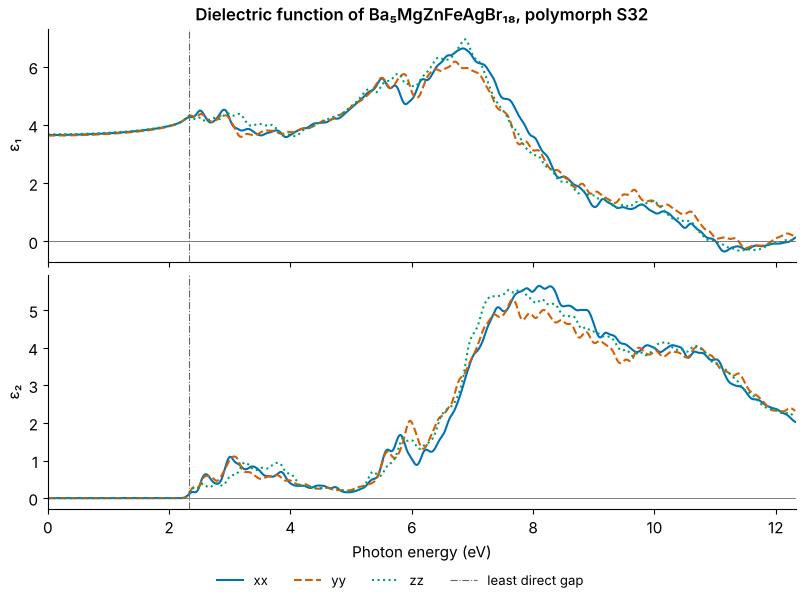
The real (top) and imaginary (bottom) diagonal parts of the dielectric tensor from independent transitions in r²SCAN+rVV10+U, moved up by 0.78 eV to HSE06's gap, smoothed by 0.05 eV.

The table gives the tensor that results, in the axes above, each value as a mean over 0.02 eV. The complex index is n + ik = √ε, the absorption coefficient is α = 4πk/λ, and the reflectance face on is |(√ε − 1)/(√ε + 1)|². In the table n, k and α are those of the mean of the tensor's diagonal, and R is the mean over its three principal polarisations.

| Energy (eV) | ε₁ xx | ε₁ yy | ε₁ zz | ε₁ xy | ε₁ xz | ε₁ yz | ε₂ xx | ε₂ yy | ε₂ zz | ε₂ xy | ε₂ xz | ε₂ yz | n | k | α (1/µm) | R (%) |
| --- | --- | --- | --- | --- | --- | --- | --- | --- | --- | --- | --- | --- | --- | --- | --- | --- |
| 0.0 | 3.66 | 3.64 | 3.68 | 0.02 | -0.03 | -0.02 | 0.00 | 0.00 | 0.00 | 0.00 | 0.00 | 0.00 | 1.913 | 0.000 | 0.00 | 9.8 |
| 0.5 | 3.67 | 3.65 | 3.69 | 0.02 | -0.03 | -0.02 | 0.00 | 0.00 | 0.00 | 0.00 | 0.00 | 0.00 | 1.917 | 0.000 | 0.00 | 9.9 |
| 1.0 | 3.72 | 3.70 | 3.74 | 0.02 | -0.03 | -0.02 | 0.00 | 0.00 | 0.00 | 0.00 | 0.00 | 0.00 | 1.928 | 0.000 | 0.00 | 10.0 |
| 1.4 | 3.78 | 3.76 | 3.80 | 0.02 | -0.04 | -0.02 | 0.00 | 0.00 | 0.00 | 0.00 | 0.00 | 0.00 | 1.944 | 0.000 | 0.00 | 10.3 |
| 1.5 | 3.80 | 3.78 | 3.82 | 0.02 | -0.05 | -0.02 | 0.00 | 0.00 | 0.00 | 0.00 | 0.00 | 0.00 | 1.949 | 0.000 | 0.00 | 10.4 |
| 1.6 | 3.82 | 3.81 | 3.84 | 0.02 | -0.05 | -0.02 | 0.00 | 0.00 | 0.00 | 0.00 | 0.00 | 0.00 | 1.955 | 0.000 | 0.00 | 10.5 |
| 1.7 | 3.85 | 3.83 | 3.87 | 0.02 | -0.06 | -0.01 | 0.00 | 0.00 | 0.00 | 0.00 | 0.00 | 0.00 | 1.962 | 0.000 | 0.00 | 10.6 |
| 1.8 | 3.88 | 3.87 | 3.90 | 0.02 | -0.06 | -0.01 | 0.00 | 0.00 | 0.00 | 0.00 | 0.00 | 0.00 | 1.970 | 0.000 | 0.00 | 10.7 |
| 1.9 | 3.92 | 3.91 | 3.93 | 0.02 | -0.07 | -0.01 | 0.00 | 0.00 | 0.00 | 0.00 | 0.00 | 0.00 | 1.980 | 0.000 | 0.00 | 10.8 |
| 2.0 | 3.97 | 3.95 | 3.97 | 0.02 | -0.08 | 0.00 | 0.00 | 0.00 | 0.00 | 0.00 | 0.00 | 0.00 | 1.991 | 0.000 | 0.00 | 11.0 |
| 2.1 | 4.02 | 4.01 | 4.03 | 0.01 | -0.10 | 0.01 | 0.00 | 0.00 | 0.00 | 0.00 | 0.00 | 0.00 | 2.005 | 0.000 | 0.00 | 11.2 |
| 2.2 | 4.10 | 4.10 | 4.10 | 0.00 | -0.13 | 0.03 | 0.00 | 0.00 | 0.00 | 0.00 | 0.00 | 0.00 | 2.025 | 0.000 | 0.00 | 11.5 |
| 2.3 | 4.26 | 4.27 | 4.26 | -0.02 | -0.22 | 0.10 | 0.00 | 0.00 | 0.00 | 0.00 | 0.00 | 0.00 | 2.065 | 0.000 | 0.00 | 12.1 |
| 2.4 | 4.14 | 4.21 | 4.08 | 0.09 | -0.02 | -0.02 | 0.15 | 0.26 | 0.27 | -0.18 | -0.18 | 0.24 | 2.036 | 0.056 | 1.36 | 11.7 |
| 2.5 | 4.69 | 4.44 | 4.39 | 0.01 | -0.30 | 0.03 | 0.03 | 0.00 | 0.01 | 0.00 | -0.01 | 0.00 | 2.123 | 0.003 | 0.07 | 12.9 |
| 2.6 | 4.43 | 4.19 | 4.13 | 0.22 | 0.02 | -0.26 | 0.16 | 0.16 | 0.13 | -0.07 | -0.09 | 0.08 | 2.062 | 0.036 | 0.94 | 12.0 |
| 2.7 | 4.11 | 4.07 | 4.25 | 0.27 | -0.05 | -0.23 | 0.51 | 0.69 | 0.31 | -0.10 | -0.16 | 0.10 | 2.039 | 0.124 | 3.38 | 11.9 |
| 2.8 | 4.26 | 4.27 | 4.21 | 0.41 | 0.02 | -0.34 | 0.43 | 0.45 | 0.58 | -0.11 | -0.33 | 0.16 | 2.064 | 0.118 | 3.34 | 12.2 |
| 2.9 | 4.59 | 4.25 | 4.45 | 0.51 | -0.14 | -0.23 | 0.91 | 1.05 | 0.31 | 0.61 | -0.15 | -0.23 | 2.112 | 0.180 | 5.28 | 13.1 |
| 3.0 | 4.23 | 4.27 | 4.50 | 0.22 | -0.06 | -0.39 | 1.48 | 1.23 | 0.68 | 0.87 | -0.34 | -0.25 | 2.100 | 0.269 | 8.18 | 13.5 |
| 3.1 | 4.07 | 3.93 | 4.40 | -0.16 | 0.18 | -0.05 | 0.69 | 0.93 | 0.52 | 0.38 | -0.18 | -0.37 | 2.041 | 0.175 | 5.50 | 12.2 |
| 3.2 | 3.80 | 3.64 | 4.55 | -0.42 | 0.12 | 0.09 | 0.65 | 0.41 | 0.66 | 0.00 | -0.32 | -0.08 | 2.005 | 0.143 | 4.65 | 11.4 |
| 3.3 | 3.92 | 3.70 | 3.92 | -0.17 | 0.11 | 0.08 | 0.85 | 0.78 | 0.89 | 0.00 | 0.11 | -0.19 | 1.972 | 0.212 | 7.09 | 11.2 |
| 3.4 | 3.69 | 3.74 | 4.07 | -0.21 | 0.23 | 0.03 | 0.92 | 0.70 | 0.77 | -0.02 | 0.10 | 0.05 | 1.968 | 0.203 | 6.99 | 11.0 |
| 3.5 | 3.57 | 3.84 | 4.14 | -0.12 | -0.13 | 0.19 | 0.72 | 0.44 | 0.64 | -0.02 | -0.02 | -0.09 | 1.968 | 0.152 | 5.40 | 10.9 |
| 3.6 | 3.80 | 3.91 | 4.03 | -0.19 | -0.04 | 0.13 | 0.57 | 0.57 | 0.66 | -0.08 | 0.05 | 0.06 | 1.985 | 0.152 | 5.54 | 11.1 |
| 3.7 | 3.77 | 3.84 | 4.19 | -0.13 | -0.09 | 0.16 | 0.45 | 0.55 | 0.81 | -0.08 | -0.12 | 0.12 | 1.989 | 0.152 | 5.71 | 11.2 |
| 3.8 | 3.80 | 3.72 | 4.05 | -0.12 | 0.03 | 0.22 | 0.45 | 0.47 | 0.84 | -0.09 | -0.14 | 0.16 | 1.970 | 0.149 | 5.75 | 10.9 |
| 3.9 | 3.49 | 3.68 | 3.46 | -0.02 | 0.28 | -0.14 | 0.51 | 0.41 | 0.82 | -0.15 | -0.05 | 0.08 | 1.888 | 0.154 | 6.08 | 9.8 |
| 4.0 | 3.66 | 3.70 | 3.63 | 0.08 | 0.05 | 0.02 | 0.36 | 0.47 | 0.53 | -0.06 | 0.08 | -0.15 | 1.918 | 0.118 | 4.77 | 10.1 |
| 4.1 | 3.81 | 3.82 | 3.57 | 0.05 | 0.10 | -0.11 | 0.40 | 0.49 | 0.56 | -0.05 | -0.03 | 0.13 | 1.936 | 0.125 | 5.22 | 10.3 |
| 4.2 | 3.89 | 3.91 | 3.86 | 0.08 | 0.05 | -0.08 | 0.37 | 0.28 | 0.29 | -0.02 | 0.01 | -0.05 | 1.973 | 0.080 | 3.41 | 10.8 |
| 4.3 | 3.88 | 3.82 | 3.86 | 0.05 | 0.12 | -0.02 | 0.27 | 0.32 | 0.31 | 0.01 | 0.01 | -0.09 | 1.965 | 0.076 | 3.33 | 10.7 |
| 4.4 | 4.10 | 3.97 | 3.94 | 0.05 | 0.04 | -0.05 | 0.35 | 0.29 | 0.23 | 0.02 | 0.01 | -0.10 | 2.002 | 0.072 | 3.22 | 11.2 |
| 4.5 | 4.09 | 4.10 | 4.05 | 0.05 | 0.08 | -0.08 | 0.34 | 0.34 | 0.28 | 0.03 | 0.00 | -0.04 | 2.022 | 0.080 | 3.63 | 11.5 |
| 4.6 | 4.07 | 4.14 | 4.19 | -0.01 | 0.04 | -0.07 | 0.27 | 0.37 | 0.28 | 0.01 | 0.02 | -0.05 | 2.035 | 0.075 | 3.52 | 11.7 |
| 4.7 | 4.36 | 4.29 | 4.28 | 0.08 | 0.10 | -0.07 | 0.31 | 0.25 | 0.30 | 0.02 | 0.05 | -0.01 | 2.078 | 0.069 | 3.29 | 12.3 |
| 4.8 | 4.19 | 4.36 | 4.38 | -0.04 | 0.05 | -0.07 | 0.21 | 0.22 | 0.31 | -0.01 | 0.04 | 0.05 | 2.077 | 0.059 | 2.88 | 12.3 |
| 4.9 | 4.37 | 4.45 | 4.45 | 0.00 | 0.01 | -0.05 | 0.16 | 0.21 | 0.13 | 0.04 | 0.04 | -0.06 | 2.104 | 0.040 | 1.99 | 12.7 |
| 5.0 | 4.59 | 4.62 | 4.67 | 0.02 | 0.01 | -0.03 | 0.21 | 0.25 | 0.24 | -0.03 | 0.02 | 0.02 | 2.151 | 0.054 | 2.72 | 13.4 |
| 5.1 | 4.79 | 4.77 | 4.79 | 0.03 | -0.03 | -0.02 | 0.22 | 0.29 | 0.21 | -0.11 | 0.01 | -0.01 | 2.187 | 0.054 | 2.81 | 13.9 |
| 5.2 | 4.90 | 4.86 | 5.04 | 0.09 | 0.02 | -0.02 | 0.28 | 0.36 | 0.33 | -0.08 | -0.06 | 0.00 | 2.222 | 0.073 | 3.85 | 14.4 |
| 5.3 | 5.26 | 5.08 | 5.35 | 0.18 | -0.06 | 0.05 | 0.37 | 0.32 | 0.52 | -0.09 | -0.14 | 0.12 | 2.288 | 0.087 | 4.70 | 15.4 |
| 5.4 | 5.24 | 5.34 | 5.04 | 0.37 | 0.21 | -0.17 | 0.49 | 0.39 | 0.63 | 0.01 | -0.17 | 0.03 | 2.285 | 0.110 | 6.01 | 15.4 |
| 5.5 | 5.74 | 5.75 | 5.42 | 0.42 | 0.19 | 0.02 | 0.90 | 0.79 | 0.46 | 0.32 | 0.05 | 0.01 | 2.379 | 0.150 | 8.36 | 16.8 |
| 5.6 | 5.27 | 5.27 | 5.53 | -0.08 | -0.20 | -0.46 | 1.37 | 1.27 | 0.79 | 0.49 | 0.06 | 0.04 | 2.328 | 0.246 | 13.95 | 16.5 |
| 5.7 | 5.56 | 5.35 | 5.80 | 0.15 | 0.21 | -0.04 | 1.15 | 0.94 | 0.70 | 0.16 | 0.16 | -0.08 | 2.369 | 0.196 | 11.30 | 16.8 |
| 5.8 | 5.00 | 5.69 | 5.83 | 0.03 | -0.02 | -0.09 | 1.77 | 1.18 | 1.14 | 0.55 | 0.15 | 0.02 | 2.365 | 0.288 | 16.92 | 17.2 |
| 5.9 | 4.57 | 5.95 | 5.39 | -0.39 | 0.11 | -0.36 | 1.08 | 1.55 | 1.19 | 0.30 | 0.03 | -0.34 | 2.319 | 0.275 | 16.43 | 16.3 |
| 6.0 | 4.77 | 4.90 | 5.35 | -0.62 | 0.23 | 0.37 | 1.17 | 1.94 | 1.56 | 0.18 | 0.04 | -0.17 | 2.265 | 0.344 | 20.91 | 16.0 |
| 6.1 | 5.38 | 4.94 | 5.38 | -0.27 | 0.13 | 0.07 | 0.79 | 1.54 | 1.11 | -0.08 | 0.08 | -0.13 | 2.302 | 0.249 | 15.42 | 16.1 |
| 6.2 | 5.63 | 5.43 | 5.69 | -0.19 | 0.00 | 0.11 | 1.43 | 1.28 | 1.45 | -0.11 | 0.22 | 0.00 | 2.381 | 0.291 | 18.28 | 17.3 |
| 6.3 | 5.61 | 5.92 | 6.03 | -0.09 | -0.06 | 0.16 | 1.17 | 1.61 | 1.53 | -0.01 | 0.06 | 0.17 | 2.437 | 0.295 | 18.82 | 18.1 |
| 6.4 | 6.05 | 6.13 | 6.41 | -0.01 | 0.05 | 0.02 | 1.26 | 1.84 | 1.65 | 0.02 | 0.03 | 0.19 | 2.509 | 0.315 | 20.41 | 19.2 |
| 6.5 | 6.06 | 5.70 | 6.16 | -0.01 | 0.04 | -0.26 | 1.67 | 2.16 | 2.26 | 0.12 | -0.02 | -0.14 | 2.478 | 0.410 | 27.02 | 19.2 |
| 6.6 | 6.52 | 5.89 | 6.33 | -0.18 | -0.06 | 0.13 | 2.22 | 2.72 | 2.50 | 0.06 | -0.09 | -0.10 | 2.546 | 0.487 | 32.57 | 20.5 |
| 6.7 | 6.58 | 6.52 | 6.58 | -0.03 | 0.07 | 0.00 | 2.37 | 2.93 | 2.63 | -0.04 | -0.12 | 0.39 | 2.611 | 0.506 | 34.38 | 21.5 |
| 6.8 | 6.55 | 5.88 | 6.72 | 0.03 | 0.02 | -0.18 | 2.82 | 3.46 | 2.95 | -0.18 | -0.13 | 0.07 | 2.594 | 0.593 | 40.87 | 21.9 |
| 6.9 | 6.67 | 6.16 | 7.32 | -0.11 | 0.36 | -0.18 | 3.53 | 3.45 | 4.00 | 0.05 | -0.31 | 0.06 | 2.680 | 0.682 | 47.72 | 23.5 |
| 7.0 | 6.47 | 5.88 | 6.50 | -0.05 | 0.28 | -0.15 | 4.01 | 3.66 | 4.27 | -0.12 | 0.04 | -0.17 | 2.619 | 0.760 | 53.93 | 23.4 |
| 7.1 | 6.23 | 5.80 | 6.27 | 0.00 | 0.04 | -0.12 | 4.07 | 4.25 | 4.65 | 0.22 | 0.29 | 0.02 | 2.605 | 0.830 | 59.71 | 23.9 |
| 7.2 | 6.13 | 5.33 | 5.61 | -0.36 | -0.07 | -0.40 | 4.26 | 4.73 | 5.31 | 0.03 | -0.04 | 0.34 | 2.561 | 0.931 | 67.94 | 24.5 |
| 7.3 | 5.76 | 5.34 | 5.26 | -0.18 | 0.15 | -0.36 | 4.59 | 4.62 | 5.36 | -0.13 | 0.10 | -0.29 | 2.525 | 0.962 | 71.20 | 24.3 |
| 7.4 | 5.43 | 4.49 | 4.91 | -0.12 | 0.16 | -0.35 | 5.20 | 4.68 | 5.18 | -0.15 | 0.12 | -0.10 | 2.448 | 1.025 | 76.85 | 24.3 |
| 7.5 | 5.05 | 4.61 | 4.63 | -0.02 | -0.13 | -0.22 | 4.81 | 4.78 | 5.27 | 0.16 | -0.01 | -0.23 | 2.412 | 1.027 | 78.07 | 24.0 |
| 7.6 | 4.97 | 4.38 | 4.22 | -0.04 | 0.26 | -0.35 | 4.98 | 5.08 | 5.64 | 0.00 | 0.00 | -0.28 | 2.392 | 1.095 | 84.33 | 24.7 |
| 7.7 | 4.65 | 3.76 | 3.98 | -0.21 | -0.01 | -0.28 | 5.58 | 5.49 | 5.37 | -0.12 | -0.02 | -0.27 | 2.344 | 1.169 | 91.21 | 25.3 |
| 7.8 | 4.16 | 3.31 | 3.52 | -0.03 | 0.12 | -0.05 | 5.39 | 4.56 | 5.59 | -0.01 | 0.05 | -0.43 | 2.237 | 1.158 | 91.57 | 24.3 |
| 7.9 | 3.92 | 3.48 | 3.08 | -0.23 | 0.17 | 0.07 | 5.54 | 4.82 | 5.20 | -0.21 | 0.15 | -0.32 | 2.208 | 1.174 | 94.04 | 24.3 |
| 8.0 | 3.79 | 3.01 | 2.84 | -0.05 | -0.01 | -0.11 | 5.35 | 5.01 | 5.28 | -0.19 | 0.51 | -0.14 | 2.160 | 1.206 | 97.81 | 24.5 |
| 8.1 | 3.35 | 3.24 | 2.99 | -0.26 | -0.11 | -0.15 | 5.67 | 4.82 | 5.15 | 0.07 | -0.04 | -0.37 | 2.157 | 1.208 | 99.19 | 24.5 |
| 8.2 | 2.96 | 2.66 | 2.35 | 0.06 | -0.01 | 0.05 | 5.37 | 4.94 | 5.14 | -0.08 | 0.33 | -0.48 | 2.056 | 1.252 | 104.06 | 24.6 |
| 8.3 | 2.62 | 2.46 | 2.51 | -0.05 | 0.12 | 0.14 | 5.54 | 4.88 | 5.16 | -0.20 | 0.34 | -0.56 | 2.037 | 1.274 | 107.21 | 24.8 |
| 8.4 | 2.01 | 2.49 | 2.05 | -0.12 | -0.23 | 0.07 | 5.44 | 4.61 | 5.21 | 0.05 | 0.26 | -0.27 | 1.964 | 1.295 | 110.25 | 24.9 |
| 8.5 | 2.29 | 2.15 | 2.07 | -0.18 | -0.10 | 0.31 | 5.35 | 4.93 | 4.91 | -0.03 | -0.01 | -0.37 | 1.960 | 1.292 | 111.33 | 24.9 |
| 8.6 | 1.93 | 2.01 | 1.80 | -0.02 | -0.06 | 0.34 | 5.13 | 4.74 | 4.86 | -0.42 | -0.05 | -0.33 | 1.895 | 1.296 | 112.94 | 24.6 |
| 8.7 | 1.82 | 1.70 | 1.71 | 0.10 | -0.20 | 0.28 | 4.88 | 4.28 | 4.96 | -0.32 | 0.19 | -0.03 | 1.839 | 1.280 | 112.88 | 24.1 |
| 8.8 | 1.76 | 2.18 | 1.83 | 0.23 | -0.37 | 0.09 | 5.09 | 4.15 | 4.23 | -0.27 | -0.12 | -0.10 | 1.845 | 1.217 | 108.51 | 22.9 |
| 8.9 | 1.58 | 1.71 | 1.47 | 0.14 | 0.08 | 0.07 | 5.49 | 4.62 | 4.72 | -0.04 | -0.18 | -0.14 | 1.841 | 1.342 | 121.09 | 25.4 |
| 9.0 | 1.11 | 1.56 | 1.56 | 0.12 | 0.16 | 0.21 | 4.87 | 4.20 | 4.67 | -0.06 | 0.15 | -0.22 | 1.761 | 1.301 | 118.66 | 24.4 |
| 9.1 | 1.19 | 1.37 | 1.16 | 0.05 | -0.24 | 0.34 | 4.00 | 4.21 | 4.35 | -0.07 | -0.04 | -0.15 | 1.674 | 1.251 | 115.36 | 23.3 |
| 9.2 | 1.33 | 1.54 | 1.37 | 0.11 | 0.06 | 0.33 | 4.67 | 4.12 | 4.48 | -0.05 | -0.28 | -0.16 | 1.740 | 1.271 | 118.51 | 23.7 |
| 9.3 | 1.26 | 1.31 | 1.23 | 0.21 | 0.09 | 0.37 | 4.40 | 4.09 | 4.30 | 0.00 | 0.08 | -0.04 | 1.690 | 1.261 | 118.90 | 23.5 |
| 9.4 | 0.95 | 1.30 | 1.04 | 0.06 | -0.03 | 0.18 | 4.22 | 3.49 | 3.98 | 0.10 | 0.06 | 0.13 | 1.604 | 1.214 | 115.67 | 22.2 |
| 9.5 | 1.08 | 1.66 | 1.27 | 0.09 | -0.04 | 0.30 | 4.20 | 3.72 | 3.90 | 0.04 | 0.09 | -0.04 | 1.658 | 1.188 | 114.43 | 21.9 |
| 9.6 | 1.08 | 1.55 | 1.04 | 0.06 | 0.12 | 0.13 | 4.04 | 3.53 | 3.78 | -0.09 | 0.01 | 0.23 | 1.612 | 1.174 | 114.23 | 21.4 |
| 9.7 | 1.16 | 1.84 | 1.52 | 0.13 | -0.14 | 0.21 | 3.74 | 4.02 | 3.81 | 0.03 | 0.17 | 0.11 | 1.680 | 1.148 | 112.83 | 21.1 |
| 9.8 | 1.27 | 1.35 | 1.16 | 0.07 | 0.10 | -0.07 | 3.92 | 3.90 | 3.80 | 0.12 | 0.19 | 0.16 | 1.632 | 1.186 | 117.85 | 21.7 |
| 9.9 | 1.04 | 1.30 | 1.45 | 0.01 | -0.02 | -0.04 | 4.07 | 3.84 | 3.85 | 0.02 | 0.07 | -0.06 | 1.640 | 1.195 | 119.89 | 21.9 |
| 10.0 | 1.00 | 1.39 | 1.32 | -0.08 | -0.15 | 0.08 | 4.17 | 4.12 | 3.98 | -0.16 | 0.12 | 0.00 | 1.660 | 1.232 | 124.88 | 22.8 |
| 10.1 | 1.23 | 1.24 | 1.23 | 0.22 | -0.19 | 0.20 | 3.81 | 3.88 | 4.14 | -0.08 | -0.06 | -0.04 | 1.639 | 1.204 | 123.29 | 22.2 |
| 10.2 | 0.96 | 1.31 | 0.97 | -0.10 | 0.09 | 0.13 | 3.92 | 3.60 | 4.02 | 0.15 | 0.10 | 0.14 | 1.593 | 1.208 | 124.92 | 22.2 |
| 10.3 | 0.77 | 1.10 | 0.70 | -0.03 | 0.01 | 0.16 | 4.06 | 3.77 | 3.87 | 0.13 | 0.28 | 0.07 | 1.557 | 1.252 | 130.71 | 23.2 |
| 10.4 | 0.62 | 1.03 | 0.84 | -0.28 | -0.26 | 0.11 | 4.16 | 4.09 | 4.16 | 0.03 | -0.07 | 0.12 | 1.589 | 1.301 | 137.19 | 24.4 |
| 10.5 | 0.25 | 0.96 | 0.62 | -0.13 | -0.09 | -0.10 | 3.94 | 3.69 | 3.91 | -0.16 | 0.08 | 0.19 | 1.501 | 1.282 | 136.42 | 24.0 |
| 10.6 | 0.80 | 1.22 | 0.81 | 0.25 | -0.05 | -0.09 | 3.81 | 3.76 | 4.01 | -0.10 | -0.02 | -0.02 | 1.568 | 1.232 | 132.31 | 22.8 |
| 10.7 | 0.29 | 0.63 | 0.42 | 0.19 | -0.04 | 0.02 | 3.63 | 3.86 | 3.95 | 0.06 | -0.01 | -0.02 | 1.464 | 1.302 | 141.23 | 24.7 |
| 10.8 | 0.31 | 0.47 | 0.23 | 0.00 | -0.01 | -0.05 | 3.89 | 3.91 | 3.86 | 0.01 | 0.04 | -0.02 | 1.456 | 1.334 | 146.07 | 25.5 |
| 10.9 | 0.12 | 0.56 | -0.02 | -0.04 | -0.12 | 0.06 | 3.62 | 3.74 | 3.73 | 0.05 | 0.04 | -0.06 | 1.401 | 1.320 | 145.84 | 25.4 |
| 11.0 | 0.07 | 0.11 | 0.03 | -0.01 | -0.06 | -0.05 | 3.68 | 3.61 | 3.64 | -0.02 | 0.04 | 0.06 | 1.363 | 1.337 | 149.09 | 26.0 |
| 11.1 | -0.44 | 0.05 | -0.16 | 0.01 | -0.06 | 0.04 | 3.63 | 3.38 | 3.42 | -0.07 | -0.08 | -0.17 | 1.284 | 1.354 | 152.35 | 27.1 |
| 11.2 | -0.45 | 0.12 | -0.19 | 0.04 | 0.01 | 0.08 | 3.22 | 3.38 | 3.48 | -0.11 | -0.15 | -0.22 | 1.263 | 1.330 | 150.99 | 26.7 |
| 11.3 | -0.25 | 0.15 | -0.19 | 0.05 | 0.11 | 0.08 | 3.15 | 3.21 | 3.24 | 0.11 | -0.07 | -0.10 | 1.246 | 1.284 | 147.05 | 25.6 |
| 11.4 | -0.15 | -0.07 | -0.38 | -0.05 | -0.04 | 0.08 | 3.13 | 3.53 | 3.20 | 0.04 | 0.09 | -0.01 | 1.244 | 1.321 | 152.67 | 26.7 |
| 11.5 | -0.29 | -0.26 | -0.23 | -0.06 | -0.06 | 0.16 | 2.78 | 2.97 | 2.86 | 0.00 | 0.01 | -0.10 | 1.145 | 1.254 | 146.19 | 25.8 |
| 11.6 | -0.20 | -0.12 | -0.26 | 0.04 | -0.04 | 0.12 | 2.56 | 2.86 | 2.83 | -0.06 | -0.05 | -0.07 | 1.132 | 1.214 | 142.67 | 24.8 |
| 11.7 | -0.11 | -0.11 | -0.30 | 0.05 | 0.04 | 0.03 | 2.61 | 2.73 | 2.56 | 0.01 | 0.07 | 0.07 | 1.110 | 1.186 | 140.62 | 24.3 |
| 11.8 | -0.21 | -0.11 | -0.22 | 0.04 | -0.07 | 0.06 | 2.54 | 2.57 | 2.45 | 0.01 | -0.03 | -0.06 | 1.084 | 1.162 | 139.03 | 23.9 |
| 11.9 | -0.16 | -0.06 | -0.11 | 0.14 | -0.05 | 0.18 | 2.49 | 2.37 | 2.39 | -0.01 | 0.03 | -0.07 | 1.074 | 1.124 | 135.60 | 22.8 |
| 12.0 | -0.06 | 0.15 | -0.03 | 0.09 | -0.02 | 0.09 | 2.48 | 2.40 | 2.50 | 0.08 | 0.03 | 0.10 | 1.114 | 1.104 | 134.28 | 21.7 |
| 12.1 | -0.10 | 0.13 | -0.01 | 0.04 | 0.00 | 0.08 | 2.16 | 2.27 | 2.17 | 0.06 | 0.01 | 0.03 | 1.051 | 1.047 | 128.36 | 20.8 |
| 12.2 | -0.05 | 0.36 | 0.10 | 0.03 | -0.05 | 0.04 | 2.22 | 2.40 | 2.25 | 0.12 | 0.01 | 0.07 | 1.101 | 1.039 | 128.42 | 20.0 |
| 12.3 | 0.10 | 0.15 | 0.01 | -0.09 | -0.08 | 0.02 | 2.06 | 2.35 | 2.17 | 0.06 | -0.01 | 0.00 | 1.068 | 1.026 | 127.87 | 19.9 |
| 12.5 | 0.25 | 0.32 | 0.16 | 0.01 | 0.10 | 0.03 | 2.36 | 2.36 | 2.14 | -0.07 | 0.01 | -0.06 | 1.128 | 1.013 | 128.38 | 18.8 |
| 13.0 | 0.20 | 0.28 | 0.24 | -0.04 | -0.04 | -0.01 | 2.17 | 2.29 | 2.26 | -0.01 | -0.05 | 0.09 | 1.116 | 1.002 | 132.07 | 18.6 |
| 13.5 | 0.01 | 0.02 | -0.06 | -0.06 | -0.02 | 0.03 | 2.02 | 2.40 | 2.21 | -0.02 | -0.09 | 0.07 | 1.049 | 1.053 | 144.06 | 21.0 |
| 14.0 | -0.09 | -0.18 | -0.22 | -0.01 | -0.01 | 0.03 | 2.08 | 1.93 | 1.95 | 0.02 | -0.05 | 0.07 | 0.956 | 1.039 | 147.37 | 22.1 |
| 14.5 | -0.10 | -0.04 | -0.11 | 0.09 | -0.03 | 0.04 | 1.58 | 1.69 | 1.64 | 0.02 | -0.01 | 0.01 | 0.882 | 0.927 | 136.21 | 19.9 |
| 15.0 | 0.09 | -0.09 | -0.08 | 0.00 | 0.03 | 0.04 | 1.51 | 1.46 | 1.42 | 0.06 | -0.02 | -0.01 | 0.848 | 0.863 | 131.18 | 18.5 |
| 15.5 | 0.09 | 0.08 | 0.04 | 0.01 | 0.03 | -0.06 | 1.37 | 1.19 | 1.24 | 0.04 | -0.03 | 0.00 | 0.819 | 0.774 | 121.63 | 16.2 |
| 16.0 | 0.22 | 0.26 | 0.15 | -0.02 | 0.02 | 0.02 | 1.17 | 1.19 | 1.04 | 0.01 | 0.02 | -0.01 | 0.826 | 0.687 | 111.41 | 13.3 |
| 16.5 | 0.40 | 0.48 | 0.40 | 0.03 | 0.01 | 0.03 | 1.01 | 0.98 | 0.91 | -0.02 | -0.02 | -0.03 | 0.862 | 0.561 | 93.82 | 8.8 |
| 17.0 | 0.79 | 0.84 | 0.70 | 0.02 | 0.02 | 0.04 | 0.97 | 0.88 | 0.84 | -0.04 | -0.05 | 0.05 | 0.992 | 0.453 | 78.12 | 5.0 |
| 17.5 | 1.23 | 1.48 | 1.24 | 0.07 | 0.03 | 0.15 | 1.29 | 1.37 | 1.13 | -0.02 | -0.01 | -0.01 | 1.254 | 0.504 | 89.43 | 6.0 |
| 18.0 | 0.85 | 0.70 | 1.24 | -0.08 | -0.15 | 0.05 | 2.28 | 2.52 | 2.66 | 0.19 | -0.09 | -0.01 | 1.339 | 0.928 | 169.38 | 15.6 |
| 18.5 | -0.03 | -0.36 | 0.03 | 0.01 | 0.08 | -0.33 | 2.31 | 2.28 | 2.14 | -0.13 | -0.05 | 0.16 | 1.030 | 1.087 | 203.78 | 22.3 |
| 19.0 | -0.38 | -0.39 | -0.75 | 0.07 | 0.23 | -0.01 | 2.03 | 2.32 | 2.08 | -0.14 | -0.03 | -0.08 | 0.922 | 1.163 | 223.91 | 27.1 |
| 19.5 | -0.49 | -0.93 | -0.82 | 0.04 | 0.11 | 0.07 | 1.46 | 1.42 | 1.53 | 0.08 | 0.02 | 0.06 | 0.671 | 1.094 | 216.24 | 32.9 |
| 20.0 | -0.62 | -0.73 | -0.61 | -0.01 | -0.05 | 0.08 | 1.11 | 0.87 | 0.89 | 0.01 | 0.04 | -0.04 | 0.504 | 0.951 | 192.86 | 36.5 |
| 20.5 | -0.50 | -0.40 | -0.34 | 0.02 | 0.02 | 0.02 | 0.90 | 0.81 | 0.95 | -0.01 | 0.01 | 0.01 | 0.532 | 0.835 | 173.39 | 30.2 |
| 21.0 | -0.38 | -0.34 | -0.39 | -0.01 | 0.01 | 0.03 | 0.64 | 0.70 | 0.72 | -0.01 | 0.02 | -0.01 | 0.452 | 0.759 | 161.52 | 32.7 |
| 21.5 | -0.25 | -0.23 | -0.28 | 0.01 | 0.03 | -0.01 | 0.62 | 0.57 | 0.62 | 0.00 | 0.03 | -0.02 | 0.446 | 0.674 | 146.89 | 30.0 |
| 22.0 | -0.17 | -0.18 | -0.21 | 0.00 | 0.00 | 0.02 | 0.48 | 0.51 | 0.53 | -0.01 | 0.01 | -0.01 | 0.421 | 0.603 | 134.37 | 29.3 |
| 22.5 | -0.17 | -0.14 | -0.19 | -0.01 | 0.00 | -0.01 | 0.46 | 0.44 | 0.45 | 0.00 | 0.03 | 0.00 | 0.396 | 0.569 | 129.67 | 30.3 |

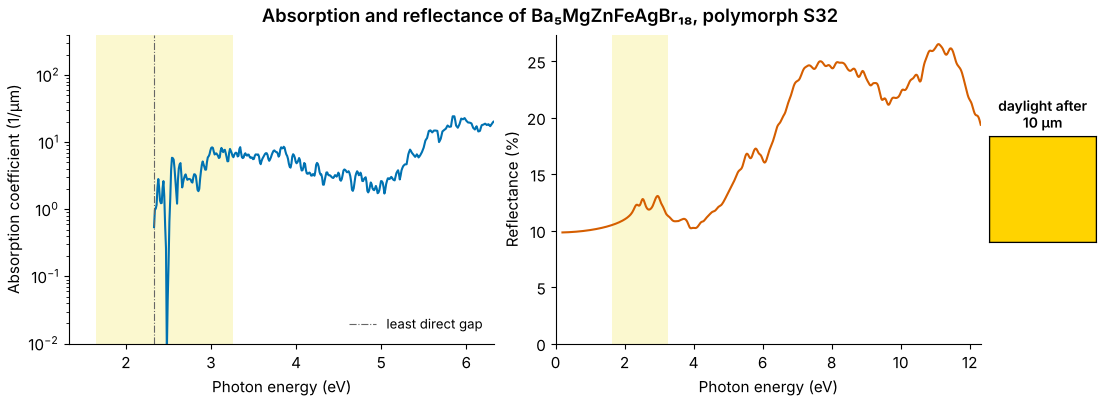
The absorption coefficient of the mean permittivity (left), and the reflectance face on as a mean over polarisations, smoothed by 0.05 eV (middle), moved up by 0.78 eV to HSE06's gap. Yellow marks the visible range. The square is the colour of daylight after 10 µm of the crystal, with no loss to reflection.

Daylight that has passed 10 µm of the crystal has the CIELAB coordinates L* 89, a* 11, b* 129, which is yellow. With no shift it has L* 0, a* 0, b* 0, which is black. Daylight and the eye are the CIE's standards, D65 and the observer of 1931.

These are the most prominent peaks of the mean ε₂ between bands below 12 eV, after smoothing by 0.1 eV. The shares are those of the transitions within 0.25 eV of each, by the shells on which they start and end.

| Energy (eV) | ε₂ | Largest shares |
| --- | --- | --- |
| 3.10 | 0.86 | Br p → Fe d 73% and Br p → Br p 12% |
| 7.72 | 5.31 | Br p → Ba d 47%, Br p → Br p 14% and Br p → Br d 8% |

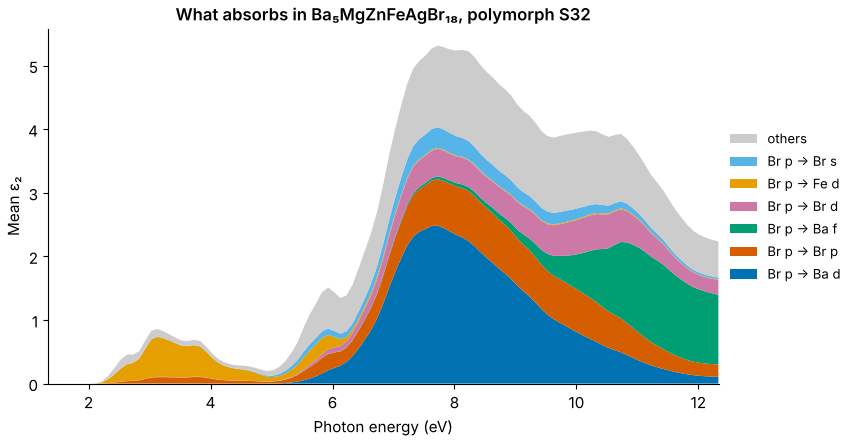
The mean ε₂, moved up by 0.78 eV to HSE06's gap, smoothed by 0.1 eV and split by the shells on which its transitions start and end. The shares are those at the coarser mesh's points, by the states' weights in the atoms' spheres.

#### Energy loss and films

A fast electron loses energy in proportion to −Im(1/ε), which peaks at a plasmon, where ε₁ passes through zero. A peak at which ε₁ stays far from zero comes from transitions between bands, and the main plasmon can lie above the range shown. Local fields, which are left out, move such peaks, and transitions above 30 eV count here only by their static part. The curve is highest near the end of its range, and isn't reliable there, since local fields can damp such a rise strongly and the calculated bands are running out.

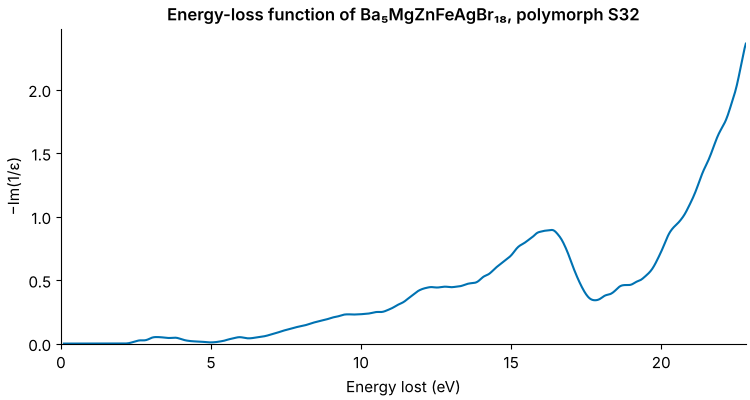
The loss function of the mean permittivity, as fast electrons would see it at small angles, moved up by 0.78 eV to HSE06's gap, smoothed by 0.1 eV.

| Peak (eV) | −Im(1/ε) | ε₁ there | ε₂ there |
| --- | --- | --- | --- |
| 16.36 | 0.89 | 0.34 | 1.01 |

A free-standing film of thickness d passes the share |(1 − r²) e^(iδ) / (1 − r² e^(2iδ))|² of the light, with r = (√ε − 1)/(√ε + 1) and δ = 2π √ε d/λ. The table gives it in %, for the mean permittivity.

| Wavelength (nm) | 50 nm | 200 nm | 1000 nm |
| --- | --- | --- | --- |
| 193 | 17.9 | 0.5 | 0.0 |
| 248 | 77.5 | 37.7 | 5.0 |
| 355 | 52.7 | 25.9 | 0.3 |
| 405 | 47.7 | 21.2 | 0.1 |
| 486 | 47.8 | 24.2 | 0.2 |
| 589 | 69.6 | 68.1 | 85.1 |
| 656 | 73.6 | 83.5 | 99.4 |
| 1064 | 87.2 | 77.7 | 70.6 |
| 1550 | 93.4 | 67.1 | 67.1 |
| 2500 | 97.3 | 75.3 | 67.5 |

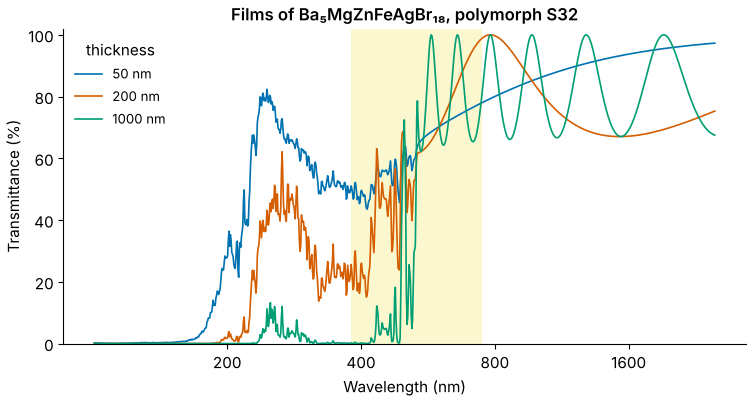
The transmittance of free-standing films of fine grains, with their interference fringes, moved up by 0.78 eV to HSE06's gap. Yellow marks the visible range.

#### Refractive index

Under the gap the principal indices are the roots of the tensor's eigenvalues, and the birefringence is the greatest less the least. The lattice's part, which lowers the index in the infrared, is left out.

| Wavelength (nm) | Least | Middle | Greatest | Mean | Birefringence |
| --- | --- | --- | --- | --- | --- |
| 589 | 1.981 | 2.005 | 2.032 | 2.006 | 0.051 |
| 656 | 1.962 | 1.975 | 1.999 | 1.979 | 0.037 |
| 1064 | 1.925 | 1.927 | 1.948 | 1.934 | 0.023 |
| 1550 | 1.914 | 1.916 | 1.936 | 1.922 | 0.022 |
| 2500 | 1.908 | 1.911 | 1.930 | 1.917 | 0.022 |
| 5000 | 1.906 | 1.909 | 1.927 | 1.914 | 0.021 |

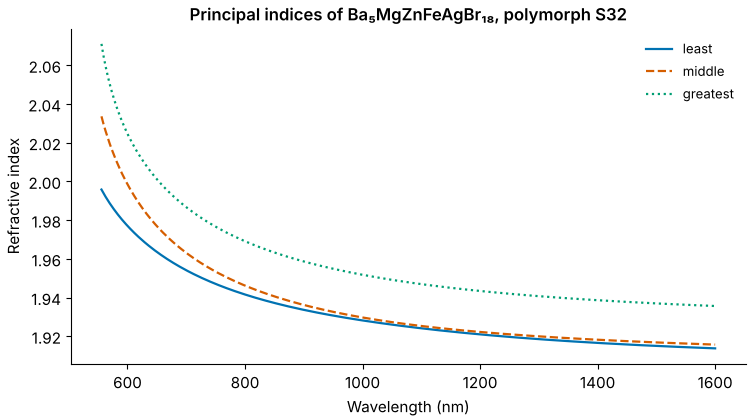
The three principal refractive indices where the crystal doesn't absorb by direct transitions, moved up by 0.78 eV to HSE06's gap. The lattice's part is left out.

Up to 1.75 eV the mean permittivity fits Sellmeier's form n² = 2.9447 + 0.7153 λ²/(λ² − 0.11204), with λ in µm, and misses by 2.1e-04 as a root mean square. From it come the group index, n − λ dn/dλ, and the dispersion of the group velocity, λ³/(2πc²) d²n/dλ². The lattice's part, which turns the dispersion negative in the infrared, is left out.

| Wavelength (nm) | Index | Group index | Dispersion (fs²/mm) |
| --- | --- | --- | --- |
| 1064 | 1.934 | 1.979 | 290 |
| 1550 | 1.922 | 1.941 | 167 |
| 2500 | 1.917 | 1.923 | 94 |

#### As a solar absorber

A film of thickness d with a mirror behind it absorbs the share 1 − exp(−2αd) of each energy in the standard spectrum AM1.5G (ASTM G173, 1000 W/m²), which gives its short-circuit current J. Its dark current is taken as the emission of a perfect absorber with its gap of 2.2882 eV, without spin–orbit coupling, at 300 K: J₀ = 2πq (kT)³ (x² + 2x + 2) exp(−x)/(h³c²) = 7.96e-33 mA/cm², with q the electron's charge and x the gap over kT. So a weak edge lowers the current, and isn't allowed to raise the open-circuit voltage, V = kT ln(J/J₀ + 1)/q. The efficiency is the greatest power on the diode's curve, J × V × the fill factor, over the sunlight's. All the sunlight above the gap would give 9.1 mA/cm² and 16.7%, which is Shockley and Queisser's limit. Defects, reflection and transport are left out.

| Thickness (nm) | J (mA/cm²) | Share of the light above the gap (%) | V (V) | Fill factor | Efficiency (%) |
| --- | --- | --- | --- | --- | --- |
| 50 | 2.38 | 26 | 1.933 | 0.930 | 4.3 |
| 100 | 3.89 | 43 | 1.946 | 0.930 | 7.0 |
| 200 | 5.58 | 61 | 1.955 | 0.930 | 10.1 |
| 500 | 7.24 | 79 | 1.962 | 0.931 | 13.2 |
| 1000 | 7.84 | 86 | 1.964 | 0.931 | 14.3 |
| 2000 | 8.09 | 89 | 1.965 | 0.931 | 14.8 |
| 5000 | 8.24 | 90 | 1.965 | 0.931 | 15.1 |

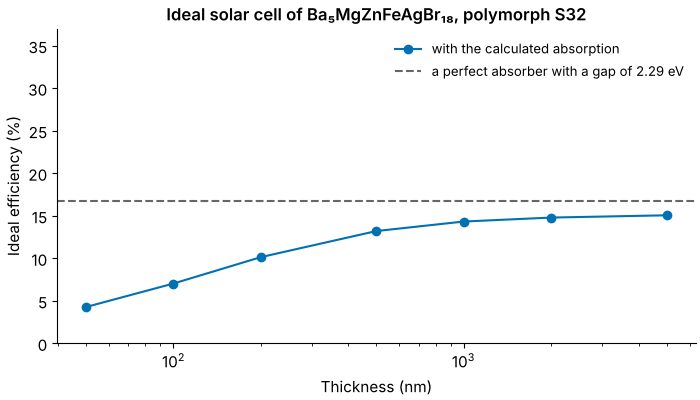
An ideal solar cell's efficiency against the film's thickness, with two passes of the light and a perfect absorber's dark current.

#### Error bars

Each value was found again from the coarser mesh's spectrum, and with the gap raised by its own error bar. Its error bar is the root of the sum of the two changes' squares. That covers the sampling of the Brillouin zone alone, and not along a₃, where both meshes have the same count. The last column has each value with r²SCAN+rVV10+U's own gap, and so shows how much it hangs on the functional. Neither covers excitons, local fields or the lattice's motion.

|  | Finer mesh | Coarser mesh | Gap raised by its error bar | ± | With no shift |
| --- | --- | --- | --- | --- | --- |
| Mean electronic permittivity after the shift | 3.660 | 3.659 | 3.658 | 0.002 | 3.956 |
| Least principal permittivity | 3.629 | 3.628 | 3.627 | 0.002 | 3.919 |
| Greatest principal permittivity | 3.711 | 3.707 | 3.708 | 0.005 | 4.022 |
| Mean index at 589 nm | 2.0061 | 2.0054 | 2.0047 | 0.0015 | – |
| Birefringence at 589 nm without local fields | 0.0514 | 0.0492 | 0.0507 | 0.0024 | – |
| Energy at which absorption first reaches 1 per µm (eV) | 2.345 | 2.360 | 2.361 | 0.022 | 1.586 |
| Absorption 0.5 eV above the least direct gap (1/µm) | 2.56 | 2.30 | 2.47 | 0.27 | 1.78 |
| Absorption 1 eV above the least direct gap (1/µm) | 7.49 | 6.70 | 8.02 | 0.95 | 5.91 |
| Ideal solar efficiency of a 500 nm film (%) | 13.21 | 13.22 | 13.18 | 0.03 | 25.18 |
| Ideal solar efficiency of a 2 µm film (%) | 14.79 | 14.85 | 14.74 | 0.08 | 28.88 |
| Solar limit of a perfect absorber with the same gap (%) | 16.74 | 16.74 | 16.61 | 0.13 | 31.98 |
| Reflectance at 589 nm (%) | 11.20 | 11.19 | 11.18 | 0.02 | 13.73 |

The error bar of HSE06's gaps is the 0.0065 eV between its two meshes, and covers the mesh alone.

#### Limits

The shift rests on HSE06. Another hybrid can give another gap, which the error bars don't cover.

Local fields differ between the axes, so they can change the birefringence by far more than its error bar here. A self-consistent response to a field includes them, and this spectrum doesn't.

Transitions within an open shell (d–d or f–f), which are weak but can set a crystal's colour, aren't described by independent electrons. Nor are the multiplets and the pull of a hole left in such a shell, so an edge that starts on one is rough.



Further known sources of error: the limited number of empty bands.

## Carrier masses of Ba5MgZnFeAgBr18 (S32)

The bands are VASP's, in r²SCAN, with a Hubbard U where the polymorph has one.

The values are those of state S32, which stands for the polymorph.

### The bands

The cell, in Å, is the one relaxed in r²SCAN+rVV10, with 27 atoms. Tensors below are in its Cartesian frame, directions in square brackets are the nearest short multiples of its vectors, within 8°, and k-points are fractions of its reciprocal vectors.

```
    9.7731     0.0016     0.0049
    4.1250     8.9010     0.0101
    0.4115     2.0063     9.8049
```

The density was found in r²SCAN+U without spin–orbit coupling, in VASP, with plane waves to 500 eV on a 3×3×3 mesh. rVV10, which serves the forces, is left out. U − J is 2.4 eV on Fe d, as fixed by matching HSE06's moment in this compound. The moments were started parallel, which needn't be the lowest order, and the cell ended with 5.0 μB. That state is kept at every temperature. That parts the two spins' edges by 20 meV for holes and over 1.2 eV for electrons. Once heat disorders the moments both spins would count alike, which can double a band's effective density of states and add up to (k/e) ln 2 to the size of its Seebeck coefficient.

VASP printed these iterations, with the energy, its change and the residuals:

```
       N       E                     dE             d eps       ncg     rms          rms(c)
DAV:   1     0.285797324964E+04    0.28580E+04   -0.85585E+04  9270   0.147E+03
DAV:   2     0.183655288624E+03   -0.26743E+04   -0.25822E+04 12600   0.614E+02
DAV:   3    -0.457504186511E+03   -0.64116E+03   -0.61813E+03 15810   0.303E+02
DAV:   4    -0.532313016128E+03   -0.74809E+02   -0.71240E+02 16710   0.130E+02
DAV:   5    -0.538238889058E+03   -0.59259E+01   -0.57000E+01 16035   0.334E+01
DAV:   6    -0.538867251934E+03   -0.62836E+00   -0.61124E+00 15600   0.776E+00    0.215E+01
DAV:   7    -0.475855508799E+03    0.63012E+02   -0.47082E+01 14955   0.766E+01    0.116E+01
DAV:   8    -0.473837619034E+03    0.20179E+01   -0.97775E+00 16365   0.500E+01    0.833E+00
DAV:   9    -0.473577929487E+03    0.25969E+00   -0.18524E+00 15285   0.594E+00    0.684E+00
DAV:  10    -0.473374046056E+03    0.20388E+00   -0.20568E+00 14130   0.135E+01    0.271E+00
DAV:  11    -0.473494262483E+03   -0.12022E+00   -0.57466E-01 16065   0.782E+00    0.169E+00
DAV:  12    -0.473477795873E+03    0.16467E-01   -0.61075E-02 14880   0.265E+00    0.110E+00
DAV:  13    -0.473483343514E+03   -0.55476E-02   -0.43039E-02 14385   0.128E+00    0.426E-01
DAV:  14    -0.473487181075E+03   -0.38376E-02   -0.92075E-03 14595   0.102E+00    0.228E-01
DAV:  15    -0.473488378805E+03   -0.11977E-02   -0.35253E-03 14385   0.451E-01    0.158E-01
DAV:  16    -0.473488212274E+03    0.16653E-03   -0.85827E-04 14145   0.304E-01    0.804E-02
DAV:  17    -0.473488236804E+03   -0.24530E-04   -0.26973E-04 10755   0.757E-02    0.540E-02
DAV:  18    -0.473488256734E+03   -0.19930E-04   -0.38216E-05  6990   0.666E-02    0.191E-02
DAV:  19    -0.473488262196E+03   -0.54625E-05   -0.35854E-05  6750   0.696E-02    0.695E-03
DAV:  20    -0.473488265827E+03   -0.36305E-05   -0.23618E-05  6360   0.491E-02
   1 F= -.47348827E+03 E0= -.47348827E+03  d E =-.472497E-30  mag=     5.0000
```

Transport needs the bands' slopes within a few kT of each edge, which a uniform mesh smooths over where a valley is narrow. So the levels were found on a 6×6×4 mesh. No band bends sharply enough near an edge to need a finer spacing there. The mesh has 76 distinct k-points. 35 valence and 5 conduction levels come within 1.2 eV of the edges, and BoltzTraP2 fitted each by a Fourier series that reaches 98 Å in real space. The density, the levels and the fit took 1899 s on 60 CPUs (Intel Xeon).

These are the levels in eV that VASP returned at those k-points, beginning with the nearest to either edge. V1 is the highest valence level and C1 the lowest conduction level.

| k | V3 | V2 | V1 | C1 | C2 | C3 |
| --- | --- | --- | --- | --- | --- | --- |
| (0.5, 0.5, 0.5) | 0.9144 | 1.0684 | 1.1051 | 2.6353 | 2.6820 | 2.7464 |
| (0, 0, 0) | 0.8800 | 1.1010 | 1.1212 | 2.6581 | 2.6946 | 2.7386 |
| (0.333, 0.167, 0) | 0.8896 | 1.0981 | 1.1195 | 2.6627 | 2.6867 | 2.7461 |
| (0.167, 0.167, 0) | 0.8872 | 1.1001 | 1.1188 | 2.6601 | 2.6883 | 2.7411 |
| (0.333, 0.5, −0.25) | 0.8836 | 1.0962 | 1.1182 | 2.6466 | 2.6826 | 2.7477 |
| (0.5, 0.333, 0.25) | 0.8916 | 1.0916 | 1.1180 | 2.6481 | 2.6846 | 2.7489 |
| (0.167, 0, 0) | 0.8842 | 1.0988 | 1.1179 | 2.6597 | 2.6940 | 2.7417 |
| (0.333, 0.5, 0.5) | 0.9048 | 1.0732 | 1.1008 | 2.6395 | 2.6829 | 2.7441 |
| (0.5, 0.333, 0.5) | 0.9141 | 1.0740 | 1.1041 | 2.6407 | 2.6842 | 2.7485 |
| (0.5, 0.167, 0) | 0.8903 | 1.0941 | 1.1158 | 2.6612 | 2.6913 | 2.7500 |
| (0, 0.5, 0.5) | 0.8832 | 1.0732 | 1.0772 | 2.6414 | 2.6916 | 2.7354 |
| (0.5, 0.333, 0) | 0.8820 | 1.0962 | 1.1151 | 2.6562 | 2.6863 | 2.7483 |
| (0.333, 0, 0) | 0.8828 | 1.0944 | 1.1143 | 2.6623 | 2.6936 | 2.7479 |
| (0.333, 0.333, 0) | 0.8768 | 1.0971 | 1.1143 | 2.6581 | 2.6827 | 2.7454 |
| (0.333, −0.333, −0.25) | 0.8885 | 1.0952 | 1.1140 | 2.6497 | 2.6874 | 2.7496 |
| (0.167, 0.5, 0.5) | 0.8883 | 1.0745 | 1.0865 | 2.6427 | 2.6874 | 2.7386 |
| (0.333, 0.167, 0.25) | 0.8910 | 1.0865 | 1.1137 | 2.6586 | 2.6832 | 2.7479 |
| (0.333, 0.333, 0.5) | 0.9142 | 1.0624 | 1.1002 | 2.6433 | 2.6802 | 2.7457 |
| (0.5, 0, 0) | 0.8834 | 1.0917 | 1.1132 | 2.6632 | 2.6937 | 2.7509 |
| (0.5, 0.5, 0) | 0.8721 | 1.0957 | 1.1123 | 2.6537 | 2.6832 | 2.7477 |
| (0, 0.5, 0.25) | 0.8850 | 1.0820 | 1.0825 | 2.6446 | 2.6950 | 2.7414 |
| (0.5, 0.5, 0.25) | 0.8944 | 1.0812 | 1.1085 | 2.6447 | 2.6826 | 2.7478 |
| (0.333, −0.333, 0.5) | 0.9016 | 1.0792 | 1.0931 | 2.6450 | 2.6874 | 2.7461 |
| (0, 0.167, 0) | 0.8887 | 1.0979 | 1.1112 | 2.6550 | 2.6965 | 2.7388 |
| (0.167, 0.333, −0.25) | 0.8836 | 1.0951 | 1.1109 | 2.6522 | 2.6840 | 2.7441 |
| (0, 0.333, 0.5) | 0.8850 | 1.0695 | 1.0790 | 2.6458 | 2.6912 | 2.7370 |
| (0.333, 0.333, −0.25) | 0.8964 | 1.0841 | 1.1104 | 2.6515 | 2.6801 | 2.7483 |
| (0, 0.5, 0) | 0.8876 | 1.0870 | 1.0913 | 2.6463 | 2.6979 | 2.7447 |
| (0.333, 0.5, 0) | 0.8829 | 1.0976 | 1.1102 | 2.6543 | 2.6852 | 2.7469 |
| (0.167, 0.5, −0.25) | 0.8787 | 1.0951 | 1.1056 | 2.6465 | 2.6885 | 2.7448 |
| (0.167, −0.333, 0.5) | 0.8881 | 1.0747 | 1.0779 | 2.6465 | 2.6908 | 2.7404 |
| (0.5, 0.167, 0.25) | 0.8910 | 1.0882 | 1.1100 | 2.6572 | 2.6870 | 2.7530 |
| (0.167, 0.333, 0.5) | 0.8973 | 1.0644 | 1.0906 | 2.6475 | 2.6831 | 2.7400 |
| (0, 0.333, 0.25) | 0.8933 | 1.0707 | 1.0805 | 2.6478 | 2.6950 | 2.7392 |
| (0.167, 0.5, 0.25) | 0.9004 | 1.0731 | 1.0779 | 2.6478 | 2.6917 | 2.7418 |
| (0.333, 0.5, 0.25) | 0.9039 | 1.0723 | 1.0917 | 2.6480 | 2.6854 | 2.7451 |
| (0.167, 0, 0.25) | 0.8791 | 1.0848 | 1.1083 | 2.6601 | 2.6893 | 2.7445 |
| (0.167, 0.333, 0) | 0.8874 | 1.0986 | 1.1083 | 2.6553 | 2.6884 | 2.7421 |
| (0.167, −0.333, −0.25) | 0.8874 | 1.0841 | 1.0940 | 2.6483 | 2.6929 | 2.7449 |
| (0.333, −0.333, 0) | 0.8919 | 1.0945 | 1.1081 | 2.6547 | 2.6916 | 2.7492 |
| (0, 0.333, −0.25) | 0.8844 | 1.0906 | 1.0924 | 2.6486 | 2.6943 | 2.7422 |
| (0.333, −0.167, 0) | 0.8935 | 1.0909 | 1.1076 | 2.6583 | 2.6958 | 2.7496 |
| (0.167, 0.167, −0.25) | 0.9009 | 1.0818 | 1.1074 | 2.6591 | 2.6834 | 2.7450 |
| (0, 0.333, 0) | 0.8898 | 1.0935 | 1.0947 | 2.6492 | 2.6979 | 2.7420 |
| (0.167, −0.333, 0.25) | 0.8975 | 1.0769 | 1.0800 | 2.6498 | 2.6955 | 2.7451 |
| (0.5, 0.333, −0.25) | 0.9054 | 1.0756 | 1.0999 | 2.6498 | 2.6854 | 2.7502 |
| (0.167, 0.5, 0) | 0.8894 | 1.0952 | 1.0978 | 2.6502 | 2.6927 | 2.7455 |
| (0.167, −0.333, 0) | 0.8932 | 1.0910 | 1.0941 | 2.6502 | 2.6975 | 2.7465 |
| (0.333, 0.333, 0.25) | 0.8967 | 1.0756 | 1.1045 | 2.6509 | 2.6824 | 2.7444 |
| (0.333, −0.333, 0.25) | 0.9055 | 1.0753 | 1.0850 | 2.6514 | 2.6909 | 2.7487 |
| (0.5, 0.167, 0.5) | 0.9065 | 1.0696 | 1.0924 | 2.6518 | 2.6869 | 2.7531 |
| (0, 0.167, −0.25) | 0.8868 | 1.0897 | 1.1046 | 2.6553 | 2.6923 | 2.7414 |
| (0.167, 0.333, 0.25) | 0.9019 | 1.0667 | 1.0872 | 2.6521 | 2.6872 | 2.7395 |
| (0, 0, 0.25) | 0.8851 | 1.0770 | 1.1042 | 2.6585 | 2.6909 | 2.7407 |
| (0.167, 0.167, 0.25) | 0.8928 | 1.0741 | 1.1033 | 2.6587 | 2.6852 | 2.7410 |
| (0.167, −0.167, 0) | 0.8922 | 1.0923 | 1.1033 | 2.6546 | 2.6992 | 2.7436 |
| (0.333, 0.167, 0.5) | 0.9120 | 1.0634 | 1.0988 | 2.6534 | 2.6814 | 2.7506 |
| (0.333, 0.167, −0.25) | 0.9109 | 1.0733 | 1.1030 | 2.6596 | 2.6831 | 2.7510 |
| (0, 0.167, 0.5) | 0.8907 | 1.0610 | 1.0851 | 2.6543 | 2.6890 | 2.7402 |
| (0.333, −0.167, 0.5) | 0.8961 | 1.0691 | 1.0797 | 2.6543 | 2.6891 | 2.7503 |
| (0.167, −0.167, 0.5) | 0.8884 | 1.0671 | 1.0782 | 2.6546 | 2.6906 | 2.7449 |
| (0.167, −0.167, −0.25) | 0.8904 | 1.0728 | 1.0885 | 2.6548 | 2.6945 | 2.7451 |
| (0, 0.167, 0.25) | 0.8934 | 1.0660 | 1.0886 | 2.6550 | 2.6932 | 2.7391 |
| (0.167, −0.167, 0.25) | 0.8913 | 1.0836 | 1.0897 | 2.6554 | 2.6952 | 2.7464 |
| (0.167, 0.167, 0.5) | 0.9055 | 1.0557 | 1.0926 | 2.6563 | 2.6809 | 2.7436 |
| (0.333, 0, 0.25) | 0.8803 | 1.0804 | 1.1002 | 2.6615 | 2.6884 | 2.7522 |
| (0.333, −0.167, −0.25) | 0.8923 | 1.0826 | 1.0992 | 2.6570 | 2.6906 | 2.7518 |
| (0.333, −0.167, 0.25) | 0.8991 | 1.0742 | 1.0850 | 2.6573 | 2.6931 | 2.7522 |
| (0.5, 0, 0.5) | 0.8900 | 1.0607 | 1.0816 | 2.6573 | 2.6879 | 2.7553 |
| (0, 0, 0.5) | 0.8897 | 1.0553 | 1.0898 | 2.6581 | 2.6872 | 2.7417 |
| (0.5, 0.167, −0.25) | 0.9057 | 1.0719 | 1.0951 | 2.6581 | 2.6894 | 2.7538 |
| (0.333, 0, 0.5) | 0.8898 | 1.0621 | 1.0861 | 2.6589 | 2.6857 | 2.7533 |
| (0.167, 0, 0.5) | 0.8890 | 1.0600 | 1.0905 | 2.6594 | 2.6849 | 2.7468 |
| (0.167, 0, −0.25) | 0.8934 | 1.0705 | 1.0964 | 2.6601 | 2.6893 | 2.7460 |
| (0.333, 0, −0.25) | 0.8910 | 1.0726 | 1.0958 | 2.6618 | 2.6890 | 2.7526 |
| (0.5, 0, 0.25) | 0.8868 | 1.0745 | 1.0952 | 2.6615 | 2.6897 | 2.7553 |

BoltzTraP2 returned 1.1212 eV for the valence band's top and 2.6353 eV for the conduction band's bottom. Their difference is a gap of 1.514 eV, against 1.048 eV in the run that relaxed the cell, which had rVV10 and other settings, and no Hubbard term. The gap is left as it is, with no hybrid's correction.

A series can swing between its points, so 40 further k-points beside the edges were calculated and kept out of the fit:

| k | V1 calculated | V1 fitted | C1 calculated | C1 fitted |
| --- | --- | --- | --- | --- |
| (0.007, 0.012, −0.007) | 1.1212 | 1.1212 | 2.6581 | 2.6581 |
| (−0.019, 0.009, 0.039) | 1.1200 | 1.1200 | 2.6581 | 2.6581 |
| (0.047, −0.032, 0.024) | 1.1202 | 1.1200 | 2.6579 | 2.6579 |
| (−0.038, −0.059, 0.102) | 1.1182 | 1.1176 | 2.6582 | 2.6583 |
| (0.007, −0.488, 0.493) | 1.0771 | 1.0772 | 2.6414 | 2.6414 |
| (−0.019, −0.491, −0.461) | 1.0770 | 1.0770 | 2.6416 | 2.6416 |
| (0.047, 0.468, −0.476) | 1.0796 | 1.0797 | 2.6418 | 2.6419 |
| (−0.038, 0.441, −0.398) | 1.0773 | 1.0773 | 2.6430 | 2.6430 |
| (0.174, 0.012, −0.007) | 1.1181 | 1.1181 | 2.6601 | 2.6601 |
| (0.148, 0.009, 0.039) | 1.1198 | 1.1196 | 2.6596 | 2.6596 |
| (0.214, −0.032, 0.024) | 1.1147 | 1.1148 | 2.6597 | 2.6598 |
| (0.129, −0.059, 0.102) | 1.1149 | 1.1148 | 2.6578 | 2.6580 |
| (0.174, 0.178, −0.007) | 1.1185 | 1.1185 | 2.6601 | 2.6601 |
| (0.148, 0.175, 0.039) | 1.1165 | 1.1166 | 2.6593 | 2.6593 |
| (0.214, 0.135, 0.024) | 1.1205 | 1.1204 | 2.6617 | 2.6616 |
| (0.129, 0.108, 0.102) | 1.1171 | 1.1169 | 2.6597 | 2.6598 |
| (0.174, −0.488, 0.493) | 1.0861 | 1.0860 | 2.6428 | 2.6427 |
| (0.148, −0.491, −0.461) | 1.0876 | 1.0875 | 2.6426 | 2.6426 |
| (0.214, 0.468, −0.476) | 1.0945 | 1.0943 | 2.6428 | 2.6427 |
| (0.129, 0.441, −0.398) | 1.0939 | 1.0937 | 2.6440 | 2.6440 |
| (0.341, 0.178, −0.007) | 1.1191 | 1.1191 | 2.6625 | 2.6625 |
| (0.315, 0.175, 0.039) | 1.1203 | 1.1203 | 2.6623 | 2.6623 |
| (0.381, 0.135, 0.024) | 1.1194 | 1.1194 | 2.6629 | 2.6628 |
| (0.295, 0.108, 0.102) | 1.1200 | 1.1200 | 2.6627 | 2.6625 |
| (0.341, −0.488, 0.493) | 1.1005 | 1.1005 | 2.6394 | 2.6394 |
| (0.315, −0.491, −0.461) | 1.1031 | 1.1028 | 2.6403 | 2.6403 |
| (0.381, 0.468, −0.476) | 1.1043 | 1.1042 | 2.6377 | 2.6378 |
| (0.295, 0.441, −0.398) | 1.1073 | 1.1068 | 2.6424 | 2.6424 |
| (0.341, −0.488, −0.257) | 1.1182 | 1.1182 | 2.6461 | 2.6461 |
| (0.315, −0.491, −0.211) | 1.1189 | 1.1189 | 2.6485 | 2.6485 |
| (0.381, 0.468, −0.226) | 1.1162 | 1.1161 | 2.6473 | 2.6474 |
| (0.295, 0.441, −0.148) | 1.1176 | 1.1172 | 2.6524 | 2.6522 |
| (−0.493, 0.345, 0.493) | 1.1048 | 1.1047 | 2.6401 | 2.6401 |
| (0.481, 0.342, −0.461) | 1.1027 | 1.1029 | 2.6404 | 2.6405 |
| (−0.453, 0.301, −0.476) | 1.0992 | 1.0990 | 2.6437 | 2.6438 |
| (0.462, 0.274, −0.398) | 1.0988 | 1.0989 | 2.6463 | 2.6465 |
| (−0.493, −0.488, 0.493) | 1.1051 | 1.1051 | 2.6354 | 2.6353 |
| (0.481, −0.491, −0.461) | 1.1058 | 1.1057 | 2.6357 | 2.6357 |
| (−0.453, 0.468, −0.476) | 1.1040 | 1.1041 | 2.6363 | 2.6362 |
| (0.462, 0.441, −0.398) | 1.1051 | 1.1054 | 2.6381 | 2.6382 |

Over all the bands, weighted by how near each level is to its edge, the root mean square miss is 0.5 meV. The series doesn't overshoot the calculated edges.

### Valleys and band edges

A valley is a minimum of a band's distance from the gap. Minima with a barrier of under 15 meV between them count as one valley, which is placed at a point of symmetry if it holds one, and its depth is that of its lowest point. These lie within 0.3 eV of their edge. Copies are those that symmetry makes, less any that are joined in that way, and more copies or bands hold more carriers at the same energy. Each band here holds one electron to a cell, since the two spins are counted apart.

| Carriers | k | Depth (eV) | Copies | Bands |
| --- | --- | --- | --- | --- |
| holes | (0, 0, 0) | 0.000 | 1 | 1 |
| holes | (0, 0, 0) | 0.018 | 1 | 1 |
| holes | (0.5, 0.5, 0.5) | 0.203 | 1 | 2 |
| holes | (0, 0, 0) | 0.249 | 1 | 2 |
| electrons | (0.5, 0.5, 0.5) | 0.000 | 1 | 1 |
| electrons | (0.5, 0.5, 0.5) | 0.044 | 1 | 1 |
| electrons | (0, 0.5, 0.5) | 0.100 | 1 | 1 |
| electrons | (0, 0, 0.5) | 0.197 | 1 | 1 |

The highest valence band is 0.04 eV wide among the calculated points, and the lowest conduction band 0.03 eV.

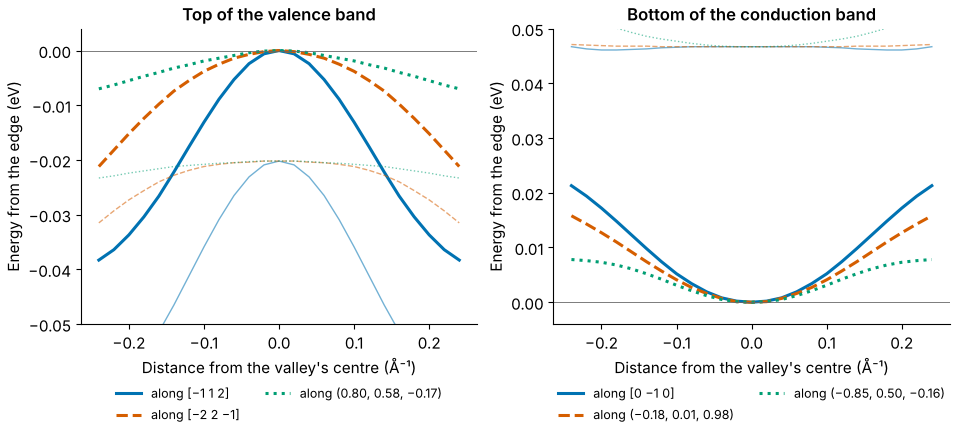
The interpolated bands of Ba5MgZnFeAgBr18 (S32) near each edge, in r²SCAN+U, along the three principal axes of that side's conductivity. Thick lines are the band at the edge, and thin ones any of the next three that come into view. The two panels have their own scales.

The band at the holes' edge, in eV from that edge, through k = (0, 0, 0):

| Distance (Å⁻¹) | Along [−1 1 2] | Along [−2 2 −1] | Along (0.80, 0.58, −0.17) |
| --- | --- | --- | --- |
| −0.24 | −0.0383 | −0.0212 | −0.0070 |
| −0.22 | −0.0364 | −0.0182 | −0.0063 |
| −0.20 | −0.0337 | −0.0152 | −0.0055 |
| −0.18 | −0.0304 | −0.0124 | −0.0047 |
| −0.16 | −0.0266 | −0.0098 | −0.0040 |
| −0.14 | −0.0222 | −0.0074 | −0.0032 |
| −0.12 | −0.0176 | −0.0055 | −0.0026 |
| −0.10 | −0.0131 | −0.0038 | −0.0019 |
| −0.08 | −0.0089 | −0.0025 | −0.0014 |
| −0.06 | −0.0053 | −0.0014 | −0.0009 |
| −0.04 | −0.0024 | −0.0007 | −0.0004 |
| −0.02 | −0.0006 | −0.0002 | −0.0001 |
| 0.00 | 0.0000 | 0.0000 | 0.0000 |
| 0.02 | −0.0006 | −0.0002 | −0.0001 |
| 0.04 | −0.0024 | −0.0007 | −0.0004 |
| 0.06 | −0.0053 | −0.0014 | −0.0009 |
| 0.08 | −0.0089 | −0.0025 | −0.0014 |
| 0.10 | −0.0131 | −0.0038 | −0.0019 |
| 0.12 | −0.0176 | −0.0055 | −0.0026 |
| 0.14 | −0.0222 | −0.0074 | −0.0032 |
| 0.16 | −0.0266 | −0.0098 | −0.0040 |
| 0.18 | −0.0304 | −0.0124 | −0.0047 |
| 0.20 | −0.0337 | −0.0152 | −0.0055 |
| 0.22 | −0.0364 | −0.0182 | −0.0063 |
| 0.24 | −0.0383 | −0.0212 | −0.0070 |

Its rise is its mean move away from the gap at ±0.04 Å⁻¹, and a parabola has m/mₑ = 3.81 eV Å² × k² over that rise. These masses are the fitted series' at this one point, and the next section's average over all the warm carriers. A rise that is smaller than the fit's miss of 0.5 meV gives only a rough one.

| Along | Rise (meV) | Mass (mₑ) |
| --- | --- | --- |
| [−1 1 2] | 2.40 | 2.5 |
| [−2 2 −1] | 0.70 | 8.7 |
| (0.80, 0.58, −0.17) | 0.40 | 15 |

The band at the electrons' edge, in eV from that edge, through k = (0.5, 0.5, 0.5):

| Distance (Å⁻¹) | Along [0 −1 0] | Along (−0.18, 0.01, 0.98) | Along (−0.85, 0.50, −0.16) |
| --- | --- | --- | --- |
| −0.24 | 0.0213 | 0.0158 | 0.0078 |
| −0.22 | 0.0194 | 0.0143 | 0.0076 |
| −0.20 | 0.0172 | 0.0127 | 0.0073 |
| −0.18 | 0.0148 | 0.0110 | 0.0068 |
| −0.16 | 0.0123 | 0.0092 | 0.0061 |
| −0.14 | 0.0098 | 0.0074 | 0.0052 |
| −0.12 | 0.0074 | 0.0057 | 0.0042 |
| −0.10 | 0.0052 | 0.0041 | 0.0031 |
| −0.08 | 0.0034 | 0.0027 | 0.0021 |
| −0.06 | 0.0019 | 0.0016 | 0.0012 |
| −0.04 | 0.0008 | 0.0007 | 0.0005 |
| −0.02 | 0.0002 | 0.0001 | 0.0001 |
| 0.00 | 0.0000 | 0.0000 | 0.0000 |
| 0.02 | 0.0002 | 0.0001 | 0.0001 |
| 0.04 | 0.0008 | 0.0007 | 0.0005 |
| 0.06 | 0.0019 | 0.0016 | 0.0012 |
| 0.08 | 0.0034 | 0.0027 | 0.0021 |
| 0.10 | 0.0052 | 0.0041 | 0.0031 |
| 0.12 | 0.0074 | 0.0057 | 0.0042 |
| 0.14 | 0.0098 | 0.0074 | 0.0052 |
| 0.16 | 0.0123 | 0.0092 | 0.0061 |
| 0.18 | 0.0148 | 0.0110 | 0.0068 |
| 0.20 | 0.0172 | 0.0127 | 0.0073 |
| 0.22 | 0.0194 | 0.0143 | 0.0076 |
| 0.24 | 0.0213 | 0.0158 | 0.0078 |

Its rises and masses are found in the same way.

| Along | Rise (meV) | Mass (mₑ) |
| --- | --- | --- |
| [0 −1 0] | 0.80 | 7.6 |
| (−0.18, 0.01, 0.98) | 0.70 | 8.7 |
| (−0.85, 0.50, −0.16) | 0.50 | 12 |

### Effective masses

The mass that counts for conduction averages over every valley and band that the carriers occupy. With one time τ between collisions, σ = ne²τ/m, so the calculated σ/τ and n give the tensor 1/m without any knowledge of τ.

For holes at 300 K, BoltzTraP2 returned these densities and conductivities, with σ/τ in 10¹⁶ S/(m s):

| Fermi level into the band (eV) | Holes per cm³ | xx | xy | xz | yy | yz | zz |
| --- | --- | --- | --- | --- | --- | --- | --- |
| −0.290 | 1.11×10¹⁶ | 0.0006 | −0.0004 | 0.0000 | 0.0009 | 0.0004 | 0.0015 |
| −0.270 | 2.40×10¹⁶ | 0.0012 | −0.0008 | −0.0001 | 0.0020 | 0.0009 | 0.0033 |
| −0.250 | 5.21×10¹⁶ | 0.0026 | −0.0017 | −0.0001 | 0.0042 | 0.0019 | 0.0072 |
| −0.230 | 1.13×10¹⁷ | 0.0056 | −0.0036 | −0.0003 | 0.0092 | 0.0040 | 0.0157 |
| −0.210 | 2.45×10¹⁷ | 0.0122 | −0.0079 | −0.0007 | 0.0199 | 0.0088 | 0.0340 |
| −0.190 | 5.31×10¹⁷ | 0.0265 | −0.0171 | −0.0015 | 0.0431 | 0.0190 | 0.0737 |
| −0.170 | 1.15×10¹⁸ | 0.0574 | −0.0371 | −0.0032 | 0.0933 | 0.0411 | 0.1598 |
| −0.150 | 2.49×10¹⁸ | 0.1242 | −0.0804 | −0.0069 | 0.2020 | 0.0891 | 0.3459 |
| −0.130 | 5.39×10¹⁸ | 0.2683 | −0.1736 | −0.0149 | 0.4366 | 0.1925 | 0.7476 |
| −0.110 | 1.16×10¹⁹ | 0.5778 | −0.3738 | −0.0318 | 0.9399 | 0.4147 | 1.6106 |
| −0.090 | 2.50×10¹⁹ | 1.2350 | −0.7983 | −0.0665 | 2.0076 | 0.8869 | 3.4456 |
| −0.070 | 5.34×10¹⁹ | 2.5977 | −1.6765 | −0.1340 | 4.2172 | 1.8684 | 7.2630 |

Between those rows, the 1.0×10¹⁷ holes per cm³ of a net doping of 10¹⁷ have this σ/τ, in the same unit:

```
    0.004990    -0.003230    -0.000279
   -0.003230     0.008120     0.003580
   -0.000279     0.003580     0.013899
```

Dividing by ne²/mₑ = 0.2818, also in that unit, gives 1/m in 1/mₑ:

```
    0.01771    -0.01146    -0.00099
   -0.01146     0.02881     0.01270
   -0.00099     0.01270     0.04932
```

Its principal masses are 18 along [−1 1 2], over 30 along [−2 2 −1] and over 30 along (0.80, 0.58, −0.17). The conductivity mass of grains side by side is their harmonic mean, 31.3 mₑ, which says only that the band is flat and its carriers are localised. The Fermi level lies 0.233 eV from the edge, inside the gap, where one parabolic band of free electrons would hold 3.04×10¹⁵ per cm³. The density-of-states mass is therefore (1.00×10¹⁷/3.04×10¹⁵)^(2/3) = 10.3 mₑ.

With four different tenths of the k-points left out of the fit, though never the two at the edges, the conductivity mass is 31.38, 31.42, 31.57 and 31.38. Its largest change, 0.27 mₑ, is taken as the error from the sampling.

For electrons at 300 K, BoltzTraP2 returned these densities and conductivities, with σ/τ in 10¹⁶ S/(m s):

| Fermi level into the band (eV) | Electrons per cm³ | xx | xy | xz | yy | yz | zz |
| --- | --- | --- | --- | --- | --- | --- | --- |
| −0.284 | 1.30×10¹⁶ | 0.0002 | 0.0001 | 0.0000 | 0.0004 | 0.0000 | 0.0002 |
| −0.264 | 2.82×10¹⁶ | 0.0005 | 0.0003 | 0.0000 | 0.0008 | 0.0000 | 0.0004 |
| −0.244 | 6.11×10¹⁶ | 0.0010 | 0.0006 | 0.0000 | 0.0017 | 0.0001 | 0.0008 |
| −0.224 | 1.32×10¹⁷ | 0.0022 | 0.0014 | 0.0001 | 0.0038 | 0.0002 | 0.0017 |
| −0.204 | 2.87×10¹⁷ | 0.0047 | 0.0030 | 0.0002 | 0.0081 | 0.0005 | 0.0037 |
| −0.184 | 6.22×10¹⁷ | 0.0102 | 0.0064 | 0.0004 | 0.0176 | 0.0011 | 0.0081 |
| −0.164 | 1.35×10¹⁸ | 0.0222 | 0.0139 | 0.0008 | 0.0382 | 0.0024 | 0.0176 |
| −0.144 | 2.92×10¹⁸ | 0.0480 | 0.0300 | 0.0017 | 0.0827 | 0.0051 | 0.0380 |
| −0.124 | 6.32×10¹⁸ | 0.1035 | 0.0647 | 0.0036 | 0.1784 | 0.0111 | 0.0819 |
| −0.104 | 1.36×10¹⁹ | 0.2225 | 0.1387 | 0.0076 | 0.3829 | 0.0237 | 0.1757 |
| −0.084 | 2.93×10¹⁹ | 0.4737 | 0.2936 | 0.0161 | 0.8128 | 0.0504 | 0.3723 |
| −0.064 | 6.22×10¹⁹ | 0.9884 | 0.6051 | 0.0328 | 1.6856 | 0.1044 | 0.7694 |

Between those rows, the 1.0×10¹⁷ electrons per cm³ of a net doping of 10¹⁷ have this σ/τ, in the same unit:

```
    0.001645     0.001030     0.000057
    0.001030     0.002837     0.000176
    0.000057     0.000176     0.001304
```

Dividing by ne²/mₑ = 0.2818, also in that unit, gives 1/m in 1/mₑ:

```
    0.00584     0.00366     0.00020
    0.00366     0.01007     0.00062
    0.00020     0.00062     0.00463
```

Its principal masses are over 30 along [0 1 0], over 30 along (−0.18, 0.01, 0.98) and over 30 along (0.85, −0.50, 0.16). The conductivity mass of grains side by side is their harmonic mean, 146 mₑ, which says only that the band is flat and its carriers are localised. The Fermi level lies 0.231 eV from the edge, inside the gap, where one parabolic band of free electrons would hold 3.25×10¹⁵ per cm³. The density-of-states mass is therefore (1.00×10¹⁷/3.25×10¹⁵)^(2/3) = 9.82 mₑ.

With four different tenths of the k-points left out of the fit, though never the two at the edges, the conductivity mass is 146.4, 146.7, 147.8 and 146.5. Its largest change, 1.7 mₑ, is taken as the error from the sampling. BoltzTraP2's four fits and sums, for both carriers, took 23 s on 4 CPUs (Intel Xeon @ 2.80GHz).

Hotter carriers reach further from the edge, where a band is no longer a parabola and other valleys begin:

| Carriers | T (K) | Lightest | Middle | Heaviest | Conductivity mass | Density-of-states mass |
| --- | --- | --- | --- | --- | --- | --- |
| holes | 300 | 17.7 | over 30 | over 30 | over 30 | 10.3 |
| holes | 600 | over 30 | over 30 | over 30 | over 30 | 7.19 |
| holes | 900 | over 30 | over 30 | over 30 | over 30 | 5.67 |
| electrons | 300 | over 30 | over 30 | over 30 | over 30 | 9.82 |
| electrons | 600 | over 30 | over 30 | over 30 | over 30 | 7.35 |
| electrons | 900 | over 30 | over 30 | over 30 | over 30 | 5.96 |

### The undoped crystal

A band holds carriers as N = 2(m kT/2πħ²)^(3/2) levels at its edge would, with m the density-of-states mass above. Heat then excites nᵢ = √(N_c N_v) exp(−E_g/2kT) of each kind. The gap is 1.514 eV, as these bands have it, and is kept at its value for atoms at rest.

| T (K) | N_c (per cm³) | N_v (per cm³) | E_g/2kT | nᵢ (per cm³) | Fermi level above the valence top (eV) |
| --- | --- | --- | --- | --- | --- |
| 300 | 7.72×10²⁰ | 8.26×10²⁰ | 29.28 | 1.53×10⁸ | 0.758 |
| 600 | 1.42×10²¹ | 1.37×10²¹ | 14.64 | 6.09×10¹⁴ | 0.756 |
| 900 | 1.90×10²¹ | 1.76×10²¹ | 9.76 | 1.05×10¹⁷ | 0.754 |

### Limits

A mass's error bar is its largest change when a tenth of the k-points is left out of the fit. That covers the sampling alone, and not the functional or the model. Spin–orbit coupling is left out of S32, though heavy elements make up much of a band edge in the run that relaxed the cell, so that side's mass is uncertain. Any open shell's filling is the one in which the run settled, and wasn't compared with others. No Boltzmann mobility is given. Moments that heat has disordered would scatter the carriers and change their bands, which this calculation leaves out. Whether the crystal can be doped is a question for its defects.

## Thermoelectric transport in Ba5MgZnFeAgBr18 (S32)

The bands are VASP's, in r²SCAN, with a Hubbard U where the polymorph has one.

The values are those of state S32, which stands for the polymorph. The bands, and any rates of scattering, are those of the calculation of the carriers.

### From the bands alone

The Seebeck coefficient S is the mean entropy that a carrier takes with it, over its charge. It depends on how the time between collisions changes with energy, and not on its size, so with few carriers, all of one kind, the bands nearly settle it. Rigid bands are filled to each doping. Two simple models show how much it hangs on the scattering: one time for all carriers, and a rate in proportion to the density of states, as sound waves give. σ/τ is the conductivity for each second of that one time. A mean S is tr(σS)/tr σ, in which each direction counts by its conductivity, so off-diagonal terms can put it outside the three entries shown. The second model's rate can turn the sign of S, which is that model's doing and no prediction. Where heat excites about as many carriers as the doping gives, electrons and holes cancel in S, which then hangs on the gap and on the ratio of their times.

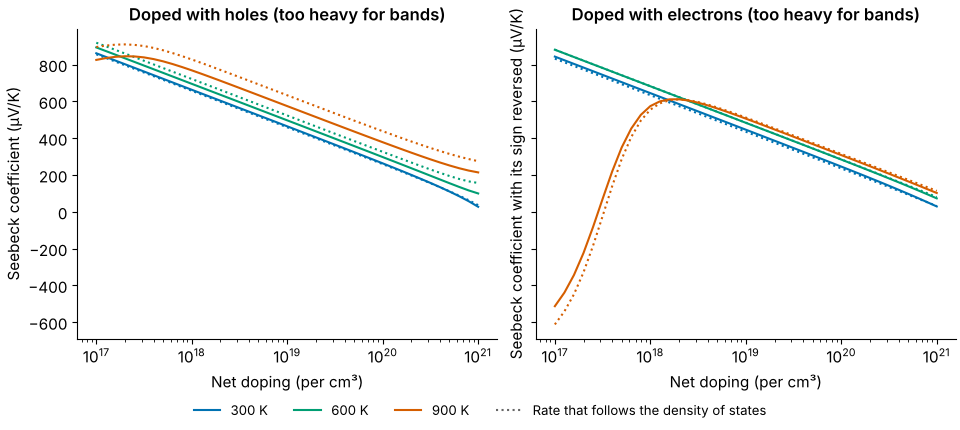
The Seebeck coefficient of Ba5MgZnFeAgBr18 (S32) from its bands alone, for grains side by side. Solid lines give every carrier the same time between collisions, and dotted ones a rate of scattering in proportion to the density of states. Where the carriers are too heavy for bands, the values are only formal.

With holes, which are too heavy for band transport, so that these are formal values, BoltzTraP2's sums give the following, with S in μV/K:

| T (K) | Net doping per cm³ | Fermi level into the band (eV) | S xx | S yy | S zz | Mean S | Mean S in the second model | σ/τ (S/(m s)) |
| --- | --- | --- | --- | --- | --- | --- | --- | --- |
| 300 | 10¹⁷ | −0.233 | +858 | +855 | +865 | +861 | +856 | 9.00×10¹³ |
| 300 | 3×10¹⁷ | −0.205 | +764 | +761 | +771 | +767 | +761 | 2.70×10¹⁴ |
| 300 | 10¹⁸ | −0.174 | +660 | +657 | +667 | +663 | +658 | 9.00×10¹⁴ |
| 300 | 3×10¹⁸ | −0.145 | +565 | +562 | +572 | +568 | +563 | 2.70×10¹⁵ |
| 300 | 10¹⁹ | −0.114 | +461 | +459 | +468 | +464 | +459 | 8.96×10¹⁵ |
| 300 | 3×10¹⁹ | −0.085 | +366 | +363 | +373 | +369 | +364 | 2.66×10¹⁶ |
| 300 | 10²⁰ | −0.053 | +260 | +258 | +267 | +263 | +259 | 8.59×10¹⁶ |
| 300 | 3×10²⁰ | −0.021 | +158 | +157 | +165 | +162 | +160 | 2.34×10¹⁷ |
| 300 | 10²¹ | +0.023 | +21 | +26 | +30 | +27 | +36 | 5.11×10¹⁷ |
| 600 | 10¹⁷ | −0.492 | +911 | +941 | +874 | +893 | +919 | 4.83×10¹³ |
| 600 | 3×10¹⁷ | −0.436 | +818 | +848 | +779 | +799 | +825 | 1.45×10¹⁴ |
| 600 | 10¹⁸ | −0.373 | +714 | +745 | +675 | +695 | +722 | 4.83×10¹⁴ |
| 600 | 3×10¹⁸ | −0.316 | +620 | +650 | +581 | +601 | +627 | 1.45×10¹⁵ |
| 600 | 10¹⁹ | −0.254 | +516 | +547 | +477 | +497 | +523 | 4.81×10¹⁵ |
| 600 | 3×10¹⁹ | −0.197 | +422 | +452 | +382 | +402 | +429 | 1.43×10¹⁶ |
| 600 | 10²⁰ | −0.133 | +318 | +351 | +276 | +297 | +326 | 4.65×10¹⁶ |
| 600 | 3×10²⁰ | −0.071 | +225 | +262 | +174 | +201 | +234 | 1.29×10¹⁷ |
| 600 | 10²¹ | +0.012 | +143 | +201 | +45 | +100 | +157 | 3.11×10¹⁷ |
| 900 | 10¹⁷ | −0.719 | +771 | +881 | +791 | +825 | +895 | 6.96×10¹³ |
| 900 | 3×10¹⁷ | −0.665 | +862 | +922 | +771 | +840 | +902 | 1.34×10¹⁴ |
| 900 | 10¹⁸ | −0.579 | +818 | +860 | +687 | +769 | +828 | 4.01×10¹⁴ |
| 900 | 3×10¹⁸ | −0.494 | +730 | +770 | +595 | +677 | +736 | 1.19×10¹⁵ |
| 900 | 10¹⁹ | −0.401 | +627 | +667 | +491 | +574 | +633 | 3.95×10¹⁵ |
| 900 | 3×10¹⁹ | −0.315 | +533 | +573 | +396 | +480 | +539 | 1.18×10¹⁶ |
| 900 | 10²⁰ | −0.219 | +432 | +471 | +291 | +378 | +438 | 3.88×10¹⁶ |
| 900 | 3×10²⁰ | −0.128 | +345 | +383 | +192 | +289 | +351 | 1.12×10¹⁷ |
| 900 | 10²¹ | −0.011 | +271 | +301 | +74 | +214 | +275 | 3.35×10¹⁷ |

With four different tenths of the k-points left out of the fit, the mean S at 300 K and 10¹⁹ holes per cm³ is +464.4, +464.3, +464.5 and +464.5.

With electrons, which are too heavy for band transport, so that these are formal values, BoltzTraP2's sums give the following, with S in μV/K:

| T (K) | Net doping per cm³ | Fermi level into the band (eV) | S xx | S yy | S zz | Mean S | Mean S in the second model | σ/τ (S/(m s)) |
| --- | --- | --- | --- | --- | --- | --- | --- | --- |
| 300 | 10¹⁷ | −0.231 | −876 | −844 | −833 | −843 | −832 | 1.93×10¹³ |
| 300 | 3×10¹⁷ | −0.203 | −781 | −749 | −738 | −749 | −737 | 5.79×10¹³ |
| 300 | 10¹⁸ | −0.172 | −678 | −645 | −634 | −645 | −634 | 1.93×10¹⁴ |
| 300 | 3×10¹⁸ | −0.143 | −583 | −551 | −539 | −550 | −539 | 5.77×10¹⁴ |
| 300 | 10¹⁹ | −0.112 | −479 | −447 | −435 | −446 | −435 | 1.92×10¹⁵ |
| 300 | 3×10¹⁹ | −0.083 | −384 | −351 | −340 | −351 | −340 | 5.66×10¹⁵ |
| 300 | 10²⁰ | −0.051 | −280 | −245 | −235 | −246 | −236 | 1.79×10¹⁶ |
| 300 | 3×10²⁰ | −0.020 | −184 | −144 | −135 | −146 | −139 | 4.64×10¹⁶ |
| 300 | 10²¹ | +0.025 | −71 | −16 | −17 | −29 | −31 | 9.03×10¹⁶ |
| 600 | 10¹⁷ | −0.494 | −911 | −870 | −875 | −881 | −881 | 8.75×10¹² |
| 600 | 3×10¹⁷ | −0.437 | −817 | −776 | −781 | −786 | −786 | 2.62×10¹³ |
| 600 | 10¹⁸ | −0.375 | −713 | −672 | −677 | −682 | −683 | 8.74×10¹³ |
| 600 | 3×10¹⁸ | −0.318 | −618 | −577 | −582 | −587 | −588 | 2.62×10¹⁴ |
| 600 | 10¹⁹ | −0.256 | −514 | −473 | −478 | −484 | −484 | 8.70×10¹⁴ |
| 600 | 3×10¹⁹ | −0.199 | −420 | −378 | −383 | −389 | −389 | 2.59×10¹⁵ |
| 600 | 10²⁰ | −0.135 | −315 | −273 | −279 | −284 | −285 | 8.35×10¹⁵ |
| 600 | 3×10²⁰ | −0.074 | −218 | −173 | −181 | −186 | −188 | 2.28×10¹⁶ |
| 600 | 10²¹ | +0.005 | −108 | −50 | −70 | −73 | −80 | 5.37×10¹⁶ |
| 900 | 10¹⁷ | −0.724 | +257 | +509 | +639 | +513 | +612 | 3.57×10¹³ |
| 900 | 3×10¹⁷ | −0.671 | −279 | −24 | +219 | −35 | +61 | 3.20×10¹³ |
| 900 | 10¹⁸ | −0.585 | −649 | −550 | −474 | −574 | −555 | 6.15×10¹³ |
| 900 | 3×10¹⁸ | −0.500 | −633 | −577 | −578 | −596 | −599 | 1.71×10¹⁴ |
| 900 | 10¹⁹ | −0.407 | −538 | −488 | −501 | −506 | −512 | 5.64×10¹⁴ |
| 900 | 3×10¹⁹ | −0.321 | −444 | −394 | −409 | −412 | −419 | 1.68×10¹⁵ |
| 900 | 10²⁰ | −0.226 | −340 | −289 | −304 | −308 | −315 | 5.46×10¹⁵ |
| 900 | 3×10²⁰ | −0.136 | −244 | −190 | −208 | −211 | −219 | 1.52×10¹⁶ |
| 900 | 10²¹ | −0.023 | −138 | −71 | −99 | −102 | −114 | 3.93×10¹⁶ |

With four different tenths of the k-points left out of the fit, the mean S at 300 K and 10¹⁹ electrons per cm³ is −446.2, −446.1, −446.2 and −446.0.

### Limits

The error bar on a Seebeck coefficient from the bands alone is its largest change when a tenth of the k-points is left out of the fit. That covers the sampling alone, and not the functional or the model. Spin–orbit coupling is left out of S32, though heavy elements make up much of a band edge in the run that relaxed the cell, so that side's mass is uncertain. U − J is 2.4 eV on Fe d, as fixed by matching HSE06's moment in this compound. The moments were started parallel, which needn't be the lowest order, and the cell ended with 5.0 μB. That state is kept at every temperature. That parts the two spins' edges by 20 meV for holes and over 1.2 eV for electrons. Once heat disorders the moments both spins would count alike, which can double a band's effective density of states and add up to (k/e) ln 2 to the size of its Seebeck coefficient. Any open shell's filling is the one in which the run settled, and wasn't compared with others. No power factor is given. Moments that heat has disordered would scatter the carriers and change their bands, which this calculation leaves out. The holes are so heavy that they may hop, and the Seebeck coefficient of a band then doesn't apply. The electrons are so heavy that they may hop, and the Seebeck coefficient of a band then doesn't apply. The bands are taken as rigid, and as they are at 0 K. Whether the crystal can be doped so far, or survives these temperatures, isn't decided here.
